# Simulated properties of Yb4Pb3Se3N12, polymorph S40

The nominal charges in Yb4Pb3Se3N12 are Yb +3, Pb +4, Se +4 and N -3. A structure search gave the polymorphs and their orderings their names. “The learned potential” is the interatomic potential of that search. Our DFT code, like VASP, is a plane-wave DFT code. r²SCAN+EpsX is a hybrid whose share of exact exchange is set by the crystal's calculated ε∞. These logs supplement a report on the compound, whose other calculations supply the inputs that aren't derived here.

S40, an ordered state, as partly relaxed in r²SCAN+rVV10 with no U, in fractional coordinates:
P1; a 3.912, b 4.673, c 27.431, α 85.2, β 88.5, γ 90.0
Yb 0.697 0.461 0.854
Yb 0.661 0.841 0.089
Yb 0.189 0.938 0.900
Yb 0.154 0.319 0.132
Pb 0.679 0.389 0.998
Pb 0.134 0.774 0.220
Pb 0.710 0.007 0.768
Se 0.216 0.473 0.770
Se 0.177 0.887 0.005
Se 0.637 0.269 0.214
N 0.511 0.867 0.463
N 0.355 0.793 0.639
N 0.153 0.816 0.133
N 0.191 0.443 0.895
N 0.366 0.042 0.478
N 0.453 0.402 0.360
N 0.596 0.583 0.341
N 0.785 0.325 0.569
N 0.662 0.346 0.086
N 0.696 0.955 0.857
N 0.209 0.957 0.657
N 0.922 0.522 0.555
Yb has 4 N at 2.25–2.36 Å; Pb has 1 N at 2.37–2.45 Å; N–N contacts of 1.10 Å.
By those neighbours, the Yb polyhedra share corners and edges with one another and form sheets; no two Pb share an anion; no two Se share an anion. All the bonds between cations and anions together form isolated groups and sheets.

A calculation below may use another cell or other axes, or relax the structure again.

## Magnetism of Yb4Pb3Se3N12, polymorph S40

These runs look for the magnetic ground state. They fix a Hubbard U, try several fillings of the open shells, and go on to compare spin orders where there are any to compare.

Starting structure, polymorph S40, from a relaxation in r²SCAN+rVV10 that didn't meet its tolerances
atoms  volume (Å³ an atom)
22     22.706

Our DFT code, linear response in r²SCAN+U, polymorph S40, in a first state, with U in = Yb 4.0 eV, cell repeated 2×2×1
Crystal: 88 atoms, lattice volume = 1998.137 Å³
Yb (atom 15 and its equivalents): n₀ = 13.0120, χ₀ = -0.0431 eV⁻¹, χ = -0.0388 eV⁻¹, U = 2.529 eV
Yb (atom 16 and its equivalents): n₀ = 13.0622, χ₀ = -1.5121 eV⁻¹, χ = -0.1474 eV⁻¹, U = 6.248 eV
Yb (atom 17 and its equivalents): n₀ = 13.0264, χ₀ = -0.0715 eV⁻¹, χ = -0.0579 eV⁻¹, U = 3.248 eV
Yb (atom 18 and its equivalents): n₀ = 13.0272, χ₀ = -0.9174 eV⁻¹, χ = -0.1109 eV⁻¹, U = 8.040 eV

Our DFT code, linear response in r²SCAN+U, polymorph S40, in the lowest state of an earlier search, with U in = Yb 5.02 eV, cell repeated 2×2×1
Crystal: 88 atoms, lattice volume = 1998.137 Å³
Yb (atom 15 and its equivalents): n₀ = 12.9999, χ₀ = -0.0268 eV⁻¹, χ = -0.0257 eV⁻¹, U = 1.579 eV
Yb (atom 16 and its equivalents): n₀ = 13.0150, χ₀ = -0.1246 eV⁻¹, χ = -0.0711 eV⁻¹, U = 6.085 eV
Yb (atom 17 and its equivalents): n₀ = 13.0072, χ₀ = -0.0401 eV⁻¹, χ = -0.0368 eV⁻¹, U = 2.241 eV
Yb (atom 18 and its equivalents): n₀ = 13.0040, χ₀ = -0.0318 eV⁻¹, χ = -0.0300 eV⁻¹, U = 1.894 eV

Mean energy of the shell's filled levels (eV), polymorph S40, and the U at which r²SCAN+U meets HSE06: U in + (HSE06 − at U in) / (at U in + 1 − at U in)
element  measured from                      HSE06  at U in  at U in + 1  U (eV)
Yb       the mean of the filled N p levels  0.115  -0.41    -1.069       4.22

Our DFT code, linear response in r²SCAN+U, polymorph S40, in the lowest state of an earlier search, with U in = Yb 4.22 eV, cell repeated 2×2×1
Crystal: 88 atoms, lattice volume = 1998.137 Å³
Yb (atom 15 and its equivalents): n₀ = 13.0089, χ₀ = -0.0387 eV⁻¹, χ = -0.0355 eV⁻¹, U = 2.321 eV
Yb (atom 16 and its equivalents): n₀ = 13.0509, χ₀ = -1.2364 eV⁻¹, χ = -0.1395 eV⁻¹, U = 6.457 eV
Yb (atom 17 and its equivalents): n₀ = 13.0216, χ₀ = -0.0631 eV⁻¹, χ = -0.0528 eV⁻¹, U = 3.056 eV
Yb (atom 18 and its equivalents): n₀ = 13.0184, χ₀ = -0.5517 eV⁻¹, χ = -0.0843 eV⁻¹, U = 10.100 eV

Our DFT code, linear response in r²SCAN+U, polymorph S40, in the lowest state of the search below, with U in = Yb 5.48 eV, cell repeated 2×2×1
Crystal: 88 atoms, lattice volume = 1998.137 Å³
Yb (atom 15 and its equivalents): n₀ = 12.9960, χ₀ = -0.0220 eV⁻¹, χ = -0.0215 eV⁻¹, U = 1.141 eV
Yb (atom 16 and its equivalents): n₀ = 13.0039, χ₀ = -0.0507 eV⁻¹, χ = -0.0415 eV⁻¹, U = 4.362 eV
Yb (atom 17 and its equivalents): n₀ = 13.0010, χ₀ = -0.0313 eV⁻¹, χ = -0.0297 eV⁻¹, U = 1.702 eV
Yb (atom 18 and its equivalents): n₀ = 12.9989, χ₀ = -0.0250 eV⁻¹, χ = -0.0242 eV⁻¹, U = 1.310 eV

Mean energy of the shell's filled levels (eV), polymorph S40, and the U at which r²SCAN+U meets HSE06: U in + (HSE06 − at U in) / (at U in + 1 − at U in)
element  measured from                      HSE06  at U in  at U in + 1  U (eV)
Yb       the mean of the filled N p levels  0.115  -0.744   -1.328       4.01



Occupation-matrix control in r²SCAN+U, polymorph S40, Yb with 13 electrons: 11 of 11 starts converged (its two orbital bases give 11 distinct high-spin fillings), and the lowest 10 are listed. Heights are counted from the state that the search began with, which lies below them all.

start                                                                                     above lowest (eV an ion)  gap (eV)  moments (μB)
↑ x3 y3 z3 x(y2-z2) y(z2-x2) z(x2-y2) xyz, ↓ y3 z3 x(y2-z2) y(z2-x2) z(x2-y2) xyz         0.0003                    0.20      Yb |m| 0.98 to 0.98
↑ x3 y3 z3 x(y2-z2) y(z2-x2) z(x2-y2) xyz, ↓ x3 z3 x(y2-z2) y(z2-x2) z(x2-y2) xyz         0.0003                    0.20      Yb |m| 0.98 to 0.98
↑ z3 xz2 yz2 z(x2-y2) xyz x(x2-3y2) y(3x2-y2), ↓ z3 xz2 z(x2-y2) xyz x(x2-3y2) y(3x2-y2)  0.0527                    0.14      Yb |m| 0.99 to 1.00
↑ z3 xz2 yz2 z(x2-y2) xyz x(x2-3y2) y(3x2-y2), ↓ z3 yz2 z(x2-y2) xyz x(x2-3y2) y(3x2-y2)  0.0528                    0.14      Yb |m| 0.99 to 1.00
↑ x3 y3 z3 x(y2-z2) y(z2-x2) z(x2-y2) xyz, ↓ x3 y3 z3 x(y2-z2) z(x2-y2) xyz               0.0529                    0.14      Yb |m| 0.99 to 1.00
↑ x3 y3 z3 x(y2-z2) y(z2-x2) z(x2-y2) xyz, ↓ x3 y3 z3 y(z2-x2) z(x2-y2) xyz               0.0530                    0.14      Yb |m| 0.99 to 1.00
↑ x3 y3 z3 x(y2-z2) y(z2-x2) z(x2-y2) xyz, ↓ x3 y3 z3 x(y2-z2) y(z2-x2) xyz               0.0821                    0.09      Yb |m| 0.99 to 1.00
↑ x3 y3 z3 x(y2-z2) y(z2-x2) z(x2-y2) xyz, ↓ x3 y3 z3 x(y2-z2) y(z2-x2) z(x2-y2)          0.0929                    0.12      Yb |m| 0.99 to 1.00
↑ x3 y3 z3 x(y2-z2) y(z2-x2) z(x2-y2) xyz, ↓ x3 y3 x(y2-z2) y(z2-x2) z(x2-y2) xyz         0.0963                    0.13      Yb |m| 0.97 to 0.98
↑ z3 xz2 yz2 z(x2-y2) xyz x(x2-3y2) y(3x2-y2), ↓ z3 xz2 yz2 z(x2-y2) xyz x(x2-3y2)        0.3601                    0.00      Yb |m| 0.90 to 1.00

The routes to the ground state at that U, polymorph S40. Each is named for its start, which the run is free to leave. The fillings tried have the nominal charge's count of electrons, or one within an electron of it. Where none of them beat the state that the search began with, an element's lowest filling is that state's
route                          E (eV)         gap (eV)  moments (μB)
lowest of all                  -112050.52248  0.339     Yb +0.98,+0.98,-0.97,+0.98
each element's lowest filling  -112050.51894  0.196     Yb +0.98,+0.98,+0.98,+0.98
Our code's search              -112050.52248  0.339     Yb +0.98,+0.98,-0.97,+0.98
U-ramping                      not converged            none

Unlike fillings after relaxation of the cell and atoms in r²SCAN+U+D4, polymorph S40. The spin orders are calculated on filling 1
state      atoms  volume (Å³ an atom)  space group  E (eV)         gap (eV)  moments (μB)
filling 1  22     22.74                P1           -112052.29838  0.593     Yb +0.98,+0.98,+0.98,+0.98
filling 2  22     22.743               P1           -112052.298    0.611     Yb +0.98,+0.98,+0.98,+0.98

The primitive cell to which the supercells and wavevectors below refer, and its spins, polymorph S40
a =   3.8779  -0.0008   0.0022  (Å; length 3.878)
b =   0.0013   4.7029  -0.0075  (Å; length 4.703)
c =   0.7188   2.2588  27.4282  (Å; length 27.530)
element  fractional position   moment (μB)
Yb       0.7007 0.4556 0.8598  +0.98
Yb       0.6575 0.8443 0.0906  +0.98
Yb       0.1926 0.9345 0.9032  +0.98
Yb       0.1497 0.3248 0.1322  +0.98

Collinear spin orders in r²SCAN+U, polymorph S40, with the occupation matrices held (which in tests changed such energies by up to about a third): the lowest 14 of 37, each against parallel spins in its own supercell (rows of the matrix on the primitive cell)
supercell    spins         above parallel (meV a primitive cell)  gap (eV)
100/010/001  uudd          -2.669                                 0.68
100/010/001  uddu          -2.656                                 0.68
101/011/003  udduduuuuddd  -2.262                                 0.50
101/011/003  uuduuuddddud  -2.262                                 0.50
100/011/002  uduududd      -2.262                                 0.28
100/011/002  uuuddddu      -2.260                                 0.28
100/011/003  uduuduududdd  -2.255                                 0.27
100/011/003  uuuddduuuudu  -2.254                                 0.27
100/011/003  uuuududduddu  -2.194                                 0.27
100/011/002  udddduuu      -2.120                                 0.28
101/011/002  uuuudddd      -2.111                                 0.28
100/011/002  uududdud      -2.099                                 0.28
101/011/002  uduududd      -2.095                                 0.28
100/011/003  uuuudduduudd  -1.976                                 0.27

The order that is called the lowest from here on, polymorph S40
uudd in 100/010/001

Orders of polymorph S40 that are left out of that ranking and of the fit
supercell    spins     above parallel (meV a primitive cell)  why
100/011/002  uudddduu  -2.499                                 It lies far off the others' fit, as when an f shell's orbitals turn.
100/011/002  udduduud  -2.504                                 It lies far off the others' fit, as when an f shell's orbitals turn.
100/010/001  uudu      -1.673                                 It lies far off the others' fit, as when an f shell's orbitals turn.
100/010/001  uddd      -1.667                                 It lies far off the others' fit, as when an f shell's orbitals turn.
100/010/001  uduu      -1.000                                 It lies far off the others' fit, as when an f shell's orbitals turn.
100/011/002  uuuudddd  -1.867                                 It lies far off the others' fit, as when an f shell's orbitals turn.
100/011/002  ududdudu  -1.871                                 It lies far off the others' fit, as when an f shell's orbitals turn.
100/010/001  uuud      -0.981                                 It lies far off the others' fit, as when an f shell's orbitals turn.
101/011/002  udududdd  -1.152                                 It lies far off the others' fit, as when an f shell's orbitals turn.

Our DFT code, HSE06, polymorph S40, the lowest order, run in supercell 100/010/001
Crystal: 22 atoms, lattice volume = 500.277 Å³
Magnetization: 0.0000 μB (123.0000 up, 123.0000 down)
Absolute magnetization: 4.0748 μB (∫|ρ↑−ρ↓|, with the PAW one-centre terms)
E sigma→0 (E₀):  -111935.893641 eV

Our DFT code, HSE06, polymorph S40, a rival (uddu in 100/010/001), run in supercell 100/010/001
Crystal: 22 atoms, lattice volume = 500.277 Å³
Magnetization: 0.0000 μB (123.0000 up, 123.0000 down)
Absolute magnetization: 4.0752 μB (∫|ρ↑−ρ↓|, with the PAW one-centre terms)
E sigma→0 (E₀):  -111935.893629 eV

That rival above the lowest order, polymorph S40. It is the closest among the orders that fit one supercell with the lowest, kept their moments before the hybrid and differ from it in the fitted pairs' alignments. The hybrid's difference is rounded to a hundredth of a meV
functional  meV a primitive cell
r²SCAN+U    0.013
HSE06       0.010

The lowest order after its own relaxation in r²SCAN+U+D4, polymorph S40
state         atoms  volume (Å³ an atom)  space group  E (eV)         gap (eV)  moments (μB)
lowest order  22     22.74                P1           -112052.30176  0.71      Yb +0.98,+0.98,-0.98,-0.98



Our DFT code, the run with spin–orbit coupling, polymorph S40. Fully relativistic potentials give this energy a zero of its own.
r²SCAN+U gives a shell that isn't half full too little orbital moment, in an f shell by several times, so its orbital and total moments here are unreliable
Magnetization: |M| = 0.0004 μB,  M = (-0.0004, -0.0000, +0.0000) μB
E sigma→0 (E₀):  -111844.631382 eV
--- Hubbard shell moments (per corrected site; Tr N in electrons; μ in μ_B) ---
  shell 0 (Yb): Tr N=12.9955  μ_S=(+0.8832, +0.0000, +0.0000)  μ_L=(+0.5865, +0.0000, -0.0000)  μ=(+1.4697, +0.0001, +0.0000)
  shell 1 (Yb): Tr N=12.9883  μ_S=(+0.8890, -0.0000, -0.0000)  μ_L=(+0.6048, +0.0000, -0.0000)  μ=(+1.4938, -0.0000, -0.0000)
  shell 2 (Yb): Tr N=12.9807  μ_S=(-0.8942, +0.0000, +0.0000)  μ_L=(-0.6144, +0.0000, +0.0001)  μ=(-1.5086, +0.0001, +0.0001)
  shell 3 (Yb): Tr N=12.9963  μ_S=(-0.8841, +0.0000, +0.0000)  μ_L=(-0.6001, +0.0000, +0.0000)  μ=(-1.4842, +0.0000, +0.0000)

Our DFT code, high-frequency dielectric tensor by linear response in HSE06, polymorph S40, and the hybrid's share of exact exchange
  6.558   -0.005   -0.029
 -0.004    7.603   -0.009
 -0.035   -0.009    2.651
3 / trace = 3 / 16.811 = 0.178
Our DFT code warned that the k-mesh looks too coarse for this response.

### Limits

An order is the lowest only among the collinear ones that were tried, and on the one state of the open shells that they started from. Any temperature is for classical spins with fitted couplings. For an open f shell that isn't half filled, those leave out the shell's large anisotropy, and the temperature is no prediction.

## Charges and bonding of Yb4Pb3Se3N12 in polymorph S40

It is one ordered structure, in space group P1.

Bader's analysis divides space at the surfaces across which the electron density has no gradient, so that each nucleus has a basin. The basins were found in the density of all electrons, rebuilt from the projector-augmented waves, with the weights of Yu and Trinkle in critic2. The smooth valence density was then added up in them, since a grid can't resolve the cusps at the nuclei.

The cell has 22 atoms, and these vectors in Å, which fix the axes x, y and z and all fractional coordinates: a₁ = (3.9117, 0.0000, 0.0000); a₂ = (0.0023, 4.6732, 0.0000); a₃ = (0.7099, 2.2885, 27.3264). The density is that of r²SCAN+rVV10 in VASP at 600 eV, on a 6×5×1 mesh of k-points, and is tabulated on a grid of 60×72×400 points. A Hubbard U − J of 5.5 eV on the f shell of Yb is added, as calculated in VASP for this composition, chosen within the range tried to match HSE06's moment, and the structure is kept as it was relaxed, without a U and with the relaxation's own spins. That relaxation ended with no gap. The spins are in the lowest collinear order that was found for a cell of 22 atoms, with opposed sublattices.

```
       N       E                     dE             d eps       ncg     rms          rms(c)
DAV:   1    -0.468503919419E+03   -0.46850E+03   -0.12995E-04 13875   0.648E-02    0.108E-01
DAV:   2    -0.468503919205E+03    0.21415E-06   -0.77886E-06  8710   0.243E-02    0.100E-01
DAV:   3    -0.468503920602E+03   -0.13965E-05   -0.45848E-06  8000   0.684E-02    0.544E-02
DAV:   4    -0.468503923340E+03   -0.27382E-05   -0.42639E-06  8280   0.452E-02    0.273E-02
DAV:   5    -0.468503921132E+03    0.22080E-05   -0.31234E-06  7750   0.372E-02
   1 F= -.46850392E+03 E0= -.46850258E+03  d E =-.269007E-02  mag=    -0.0000
```

This is critic2's table, with the atoms in order of atomic number. Volumes are in bohr³, each of 0.14818 Å³. The last column has the valence electrons in each basin, and the columns cp, ncp and mult, which label the sites, aren't used. Nor are Pop and Lap, the sums of the whole density and its Laplacian, which the cusps spoil.

```
* Integrated atomic properties
# Integrable properties 1 to 4
# Id   cp   ncp   Name  Z   mult     Volume            Pop             Lap          electrons
  1    1    1      N    7   --   1.85532598E+02  7.03666282E+00 -1.27018572E-01  5.05073869E+00
  2    2    2      N    7   --   1.52086622E+02  7.03772286E+00 -1.08282210E-01  5.05234537E+00
  3    3    3      N    7   --   1.04076523E+02  8.75804013E+00  6.16458894E+00  6.76746253E+00
  4    4    4      N    7   --   1.18600198E+02  8.79549366E+00  1.92777324E+00  6.79154114E+00
  5    5    5      N    7   --   1.69717991E+02  7.04136588E+00  2.39418244E-01  4.94934899E+00
  6    6    6      N    7   --   1.96198288E+02  7.06517152E+00 -1.47140399E-02  4.99588795E+00
  7    7    7      N    7   --   1.77501358E+02  7.00359859E+00 -1.11954484E-01  5.01643359E+00
  8    8    8      N    7   --   1.51163534E+02  7.02216444E+00  2.07205648E-02  5.03649937E+00
  9    9    9      N    7   --   1.06983738E+02  8.76698893E+00  7.80440665E-01  6.78154824E+00
  10   10   10     N    7   --   1.10882109E+02  8.78132201E+00  2.03115416E+00  6.76617790E+00
  11   11   11     N    7   --   1.42107556E+02  6.95120666E+00  4.05395175E-02  4.96788513E+00
  12   12   12     N    7   --   1.49543780E+02  6.94938492E+00  7.16990349E-02  4.96361567E+00
  13   13   13     Se   34  --   2.33827809E+02  6.77834974E+01 -2.35983647E+00  7.03239830E+00
  14   14   14     Se   34  --   1.98330866E+02  3.47346677E+01 -4.98811100E-01  7.14141425E+00
  15   15   15     Se   34  --   2.40423906E+02  3.37707610E+01 -4.01654289E-01  7.07396577E+00
  16   16   16     Yb   70  --   9.05117772E+01  6.55658237E+01 -1.93983415E+00  2.21052694E+01
  17   17   17     Yb   70  --   9.14824916E+01  6.41925667E+01 -1.15107575E-01  2.20680053E+01
  18   18   18     Yb   70  --   9.99388633E+01  6.51740067E+01  8.71756035E-01  2.20821797E+01
  19   19   19     Yb   70  --   9.07919309E+01  7.26473344E+01 -4.97162839E+00  2.20821641E+01
  20   20   20     Pb   82  --   1.66293477E+02  8.48736352E+01 -1.79371057E-01  1.50976295E+01
  21   21   21     Pb   82  --   2.03323565E+02  8.73254258E+01 -1.40720166E+00  1.50763616E+01
  22   22   22     Pb   82  --   1.91703502E+02  7.52389161E+01  8.73235928E-02  1.51011288E+01
------------------------------------------------------------------------------------------------
  Sum                            3.37102248E+03  7.42515757E+02  1.66024833E-11  2.22000001E+02
```

critic2 took 3.7 s, reading the grids included, with 16 threads (AMD EPYC).

The basins hold 222.000 of the cell's 222 valence electrons, and fill 499.53 of its 499.53 Å³. An atom's charge is the valence count that the calculation gives it, less the electrons N in its basin. Its radius is that of a sphere of the basin's volume.

The moments are sums of VASP's spin density in soft-edged spheres round the atoms, as large as can be without overlapping (radii Yb 1.02 Å). They miss the spin between the spheres, so they can lie below VASP's projected moments.

| Site | Atoms | Fractional position | Valence | N | Charge (e) | Volume (Å³) | Radius (Å) | Moment in a sphere (μB) |
| --- | --- | --- | --- | --- | --- | --- | --- | --- |
| Yb1 | 1 | 0.697 0.461 0.854 | 24 | 22.105 | +1.895 | 13.41 | 1.47 | +0.99 |
| Yb2 | 1 | 0.661 0.841 0.089 | 24 | 22.068 | +1.932 | 13.56 | 1.48 | +0.98 |
| Yb3 | 1 | 0.189 0.938 0.900 | 24 | 22.082 | +1.918 | 14.81 | 1.52 | -0.98 |
| Yb4 | 1 | 0.154 0.319 0.132 | 24 | 22.082 | +1.918 | 13.45 | 1.48 | -0.98 |
| Pb1 | 1 | 0.679 0.389 0.998 | 16 | 15.098 | +0.902 | 24.64 | 1.81 | 0.00 |
| Pb2 | 1 | 0.134 0.774 0.220 | 16 | 15.076 | +0.924 | 30.13 | 1.93 | 0.00 |
| Pb3 | 1 | 0.710 0.007 0.768 | 16 | 15.101 | +0.899 | 28.41 | 1.89 | 0.00 |
| Se1 | 1 | 0.216 0.473 0.770 | 6 | 7.032 | -1.032 | 34.65 | 2.02 | 0.00 |
| Se2 | 1 | 0.177 0.887 0.005 | 6 | 7.141 | -1.141 | 29.39 | 1.91 | 0.00 |
| Se3 | 1 | 0.637 0.269 0.214 | 6 | 7.074 | -1.074 | 35.63 | 2.04 | 0.00 |
| N1 | 1 | 0.511 0.867 0.463 | 5 | 5.051 | -0.051 | 27.49 | 1.87 | 0.00 |
| N2 | 1 | 0.355 0.793 0.639 | 5 | 5.052 | -0.052 | 22.54 | 1.75 | 0.00 |
| N3 | 1 | 0.153 0.816 0.133 | 5 | 6.768 | -1.768 | 15.42 | 1.54 | 0.00 |
| N4 | 1 | 0.191 0.443 0.895 | 5 | 6.792 | -1.792 | 17.57 | 1.61 | 0.00 |
| N5 | 1 | 0.366 0.042 0.478 | 5 | 4.949 | +0.051 | 25.15 | 1.82 | 0.00 |
| N6 | 1 | 0.453 0.402 0.360 | 5 | 4.996 | +0.004 | 29.07 | 1.91 | 0.00 |
| N7 | 1 | 0.596 0.583 0.341 | 5 | 5.016 | -0.016 | 26.30 | 1.84 | 0.00 |
| N8 | 1 | 0.785 0.325 0.569 | 5 | 5.037 | -0.037 | 22.40 | 1.75 | 0.00 |
| N9 | 1 | 0.662 0.346 0.086 | 5 | 6.782 | -1.782 | 15.85 | 1.56 | 0.00 |
| N10 | 1 | 0.696 0.955 0.857 | 5 | 6.766 | -1.766 | 16.43 | 1.58 | 0.00 |
| N11 | 1 | 0.209 0.957 0.657 | 5 | 4.968 | +0.032 | 21.06 | 1.71 | 0.00 |
| N12 | 1 | 0.922 0.522 0.555 | 5 | 4.964 | +0.036 | 22.16 | 1.74 | 0.00 |

For an error bar the charges were found again in r²SCAN+U with lighter settings: 500 eV, a 3×2×1 mesh, a grid of 48×60×324 points and no rVV10.

```
* Integrated atomic properties
# Integrable properties 1 to 4
# Id   cp   ncp   Name  Z   mult     Volume            Pop             Lap          electrons
  1    1    1      N    7   --   1.85646136E+02  7.05138214E+00  4.76485609E-02  5.04087866E+00
  2    2    2      N    7   --   1.51688341E+02  7.03242226E+00  5.49105695E-02  5.00264354E+00
  3    3    3      N    7   --   1.04202354E+02  8.77661658E+00 -2.47562643E+00  6.77614605E+00
  4    4    4      N    7   --   1.18804668E+02  8.81279475E+00 -1.09023189E+00  6.80311575E+00
  5    5    5      N    7   --   1.70136279E+02  6.91456012E+00 -1.60628844E-01  4.95942816E+00
  6    6    6      N    7   --   1.96725905E+02  7.02036266E+00 -2.92257631E-02  5.02525061E+00
  7    7    7      N    7   --   1.76769394E+02  6.93955172E+00  3.85595898E-02  4.98705998E+00
  8    8    8      N    7   --   1.48757969E+02  6.83840150E+00  9.37479060E-02  4.90040531E+00
  9    9    9      N    7   --   1.07170928E+02  8.83776375E+00 -3.66968936E-01  6.79283349E+00
  10   10   10     N    7   --   1.10778980E+02  8.74078960E+00 -3.01915416E-02  6.76967702E+00
  11   11   11     N    7   --   1.42966171E+02  7.01830977E+00 -8.64046308E-03  5.01847141E+00
  12   12   12     N    7   --   1.51747164E+02  7.12242447E+00 -2.78215552E-02  5.09973659E+00
  13   13   13     Se   34  --   2.34028565E+02  3.33930911E+01 -5.61213508E-01  7.05269626E+00
  14   14   14     Se   34  --   1.98912700E+02  3.35281608E+01 -7.84657793E-01  7.16412466E+00
  15   15   15     Se   34  --   2.40708982E+02  3.34810242E+01  2.36605494E-01  7.09273654E+00
  16   16   16     Yb   70  --   9.05309648E+01  6.14433334E+01  4.42054919E-01  2.20995195E+01
  17   17   17     Yb   70  --   9.13795063E+01  6.46875686E+01 -3.36113886E-02  2.20560494E+01
  18   18   18     Yb   70  --   1.00147959E+02  6.39778571E+01  1.75096927E+00  2.20819532E+01
  19   19   19     Yb   70  --   9.07113547E+01  6.63692695E+01  3.46087979E+00  2.20706169E+01
  20   20   20     Pb   82  --   1.65279698E+02  7.40201031E+01  1.76639728E-02  1.50685100E+01
  21   21   21     Pb   82  --   2.02695331E+02  7.38974077E+01 -1.01653151E+00  1.50550063E+01
  22   22   22     Pb   82  --   1.91233133E+02  7.72021529E+01  4.42309552E-01  1.50831444E+01
------------------------------------------------------------------------------------------------
  Sum                            3.37102248E+03  6.73105348E+02 -5.98482375E-12  2.22000004E+02
```

critic2 took 2.3 s, reading the grids included, with 16 threads (Intel(R) Xeon(R) Processor).

Then they were found with those settings in the hybrid HSE06, with no U.

```
       N       E                     dE             d eps       ncg     rms          rms(c)
DAV:   1    -0.181668966152E+03   -0.18167E+03   -0.10796E+01  3332   0.365E+01    0.267E+01
DAV:   2    -0.181662469906E+03    0.64962E-02   -0.93906E-01  3532   0.855E+00    0.284E+01
DAV:   3    -0.181598840040E+03    0.63630E-01   -0.23705E-01  3852   0.408E+00    0.223E+01
DAV:   4    -0.181578346411E+03    0.20494E-01   -0.86946E-02  3812   0.229E+00    0.174E+01
DAV:   5    -0.181569649709E+03    0.86967E-02   -0.22297E-02  3408   0.124E+00    0.127E+01
DAV:   6    -0.181566335382E+03    0.33143E-02   -0.68140E-03  2480   0.763E-01    0.944E+00
DAV:   7    -0.181564955819E+03    0.13796E-02   -0.27728E-03  1972   0.507E-01    0.698E+00
DAV:   8    -0.181564303402E+03    0.65242E-03   -0.10698E-03  1684   0.375E-01    0.520E+00
DAV:   9    -0.181563997110E+03    0.30629E-03   -0.70684E-04  1364   0.305E-01    0.387E+00
DAV:  10    -0.181563854552E+03    0.14256E-03   -0.56629E-04  1324   0.255E-01    0.289E+00
DAV:  11    -0.181563793064E+03    0.61489E-04   -0.46889E-04  1220   0.227E-01    0.215E+00
DAV:  12    -0.181563775266E+03    0.17798E-04   -0.42804E-04  1200   0.210E-01    0.161E+00
DAV:  13    -0.181563772108E+03    0.31576E-05   -0.34569E-04  1168   0.199E-01    0.121E+00
DAV:  14    -0.181563779217E+03   -0.71088E-05   -0.30347E-04  1160   0.177E-01
   1 F= -.18156378E+03 E0= -.18156378E+03  d E =-.189838E-05  mag=    -0.0000
```

```
* Integrated atomic properties
# Integrable properties 1 to 4
# Id   cp   ncp   Name  Z   mult     Volume            Pop             Lap          electrons
  1    1    1      N    7   --   1.85593505E+02  7.05016007E+00  3.82284380E-02  5.04032153E+00
  2    2    2      N    7   --   1.51723930E+02  7.03181695E+00  4.10231655E-02  5.00249932E+00
  3    3    3      N    7   --   1.04722903E+02  8.79847367E+00 -2.57628001E+00  6.79790606E+00
  4    4    4      N    7   --   1.19614201E+02  8.83932295E+00 -1.14483318E+00  6.82840810E+00
  5    5    5      N    7   --   1.70193591E+02  6.91574962E+00 -1.25683634E-01  4.96112186E+00
  6    6    6      N    7   --   1.97011762E+02  7.01889949E+00 -5.51120302E-02  5.02501895E+00
  7    7    7      N    7   --   1.77256829E+02  6.94146870E+00  2.78427570E-02  4.99029503E+00
  8    8    8      N    7   --   1.48894349E+02  6.84233867E+00  1.02015953E-01  4.90476988E+00
  9    9    9      N    7   --   1.07701413E+02  8.85939880E+00 -4.19921119E-01  6.81405842E+00
  10   10   10     N    7   --   1.11297120E+02  8.76384763E+00  1.98904109E-01  6.79155464E+00
  11   11   11     N    7   --   1.43218045E+02  7.01898879E+00 -1.31313325E-02  5.01933837E+00
  12   12   12     N    7   --   1.51658546E+02  7.11840052E+00 -3.37046045E-02  5.09627125E+00
  13   13   13     Se   34  --   2.35320687E+02  3.34135639E+01 -5.68649630E-01  7.07095997E+00
  14   14   14     Se   34  --   2.00093962E+02  3.35419424E+01 -8.16767985E-01  7.17724057E+00
  15   15   15     Se   34  --   2.41785891E+02  3.34966772E+01  2.94865590E-01  7.10880513E+00
  16   16   16     Yb   70  --   9.05086061E+01  6.14345232E+01  4.47451597E-01  2.20900498E+01
  17   17   17     Yb   70  --   9.12153367E+01  6.46744396E+01 -9.07443563E-03  2.20429837E+01
  18   18   18     Yb   70  --   9.98617172E+01  6.39650025E+01  1.82116570E+00  2.20684929E+01
  19   19   19     Yb   70  --   9.06015334E+01  6.63574501E+01  3.44346155E+00  2.20588502E+01
  20   20   20     Pb   82  --   1.63095603E+02  7.39835992E+01  8.21634105E-02  1.50320916E+01
  21   21   21     Pb   82  --   2.00526734E+02  7.38678432E+01 -9.51513527E-01  1.50262311E+01
  22   22   22     Pb   82  --   1.89126220E+02  7.71728863E+01  2.17549219E-01  1.50527355E+01
------------------------------------------------------------------------------------------------
  Sum                            3.37102248E+03  6.73106793E+02 -5.27361488E-12  2.22000004E+02
```

The error bar is the root of the sum of the squares of the two changes in each element's mean. It covers the settings and the choice between these two functionals, and not the choice of how to divide space.

| Element | First run (e) | Lighter settings (e) | HSE06 (e) | ± |
| --- | --- | --- | --- | --- |
| Yb | +1.916 | +1.923 | +1.935 | 0.014 |
| Pb | +0.908 | +0.931 | +0.963 | 0.039 |
| Se | -1.083 | -1.103 | -1.119 | 0.026 |
| N | -0.595 | -0.598 | -0.606 | 0.009 |

Hirshfeld's rule divides space otherwise. It shares the density at each point among the atoms in proportion to their free, neutral densities, and usually gives smaller charges. Here it was applied to the smooth valence density of the first run.

```
* Integrated atomic properties
# Integrable properties 1 to 4
# Id   cp   ncp   Name  Z   mult     Volume            Pop             Lap          electrons
  1    1    1      N    7   --   1.81930975E+02  6.98872823E+00  1.46956465E-02  5.00270653E+00
  2    2    2      N    7   --   1.47165193E+02  6.97940706E+00 -4.35132973E-02  4.99390985E+00
  3    3    3      N    7   --   5.96482158E+01  7.54210726E+00 -1.81937846E+00  5.55496467E+00
  4    4    4      N    7   --   6.57318145E+01  7.59152633E+00 -1.74212656E+00  5.59312814E+00
  5    5    5      N    7   --   1.72279115E+02  7.09002959E+00 -1.22023059E-02  4.99811036E+00
  6    6    6      N    7   --   1.89804917E+02  7.06115145E+00 -4.10066103E-02  4.99186937E+00
  7    7    7      N    7   --   1.70150656E+02  6.97972427E+00 -9.08570694E-02  4.99255701E+00
  8    8    8      N    7   --   1.50242515E+02  6.98396466E+00 -7.88299825E-04  4.99821395E+00
  9    9    9      N    7   --   6.08087405E+01  7.54534545E+00 -1.83608347E+00  5.56339782E+00
  10   10   10     N    7   --   6.07316047E+01  7.56211552E+00 -1.80370259E+00  5.55109127E+00
  11   11   11     N    7   --   1.36266353E+02  6.97383415E+00 -1.33116646E-01  4.99059610E+00
  12   12   12     N    7   --   1.50786571E+02  6.98671484E+00 -2.93882646E-03  5.00103197E+00
  13   13   13     Se   34  --   1.78473791E+02  6.70033345E+01 -1.03357061E+00  6.27734677E+00
  14   14   14     Se   34  --   1.45795540E+02  3.37909397E+01 -1.20918751E+00  6.23134270E+00
  15   15   15     Se   34  --   1.80484388E+02  3.29536120E+01 -1.02240724E+00  6.28301665E+00
  16   16   16     Yb   70  --   1.53797474E+02  6.70192796E+01  2.11636406E+00  2.35324762E+01
  17   17   17     Yb   70  --   1.51081073E+02  6.56257155E+01  2.13889859E+00  2.34753209E+01
  18   18   18     Yb   70  --   1.69085821E+02  6.65782316E+01  2.05364894E+00  2.34671573E+01
  19   19   19     Yb   70  --   1.51211394E+02  7.40888731E+01  2.09781632E+00  2.34961880E+01
  20   20   20     Pb   82  --   1.91693895E+02  8.54151971E+01  6.44889958E-01  1.56400924E+01
  21   21   21     Pb   82  --   2.61336658E+02  8.79327206E+01  8.48211118E-01  1.56820818E+01
  22   22   22     Pb   82  --   2.42515777E+02  7.58232047E+01  8.76354871E-01  1.56834014E+01
------------------------------------------------------------------------------------------------
  Sum                            3.37102248E+03  7.42515757E+02  1.88295490E-10  2.22000001E+02
```

critic2 took 6.0 s, reading the grids included, with 16 threads (AMD EPYC).

| Element | Valence | Mean N | Hirshfeld charge (e) | Bader charge (e) |
| --- | --- | --- | --- | --- |
| Yb | 24 | 23.493 | +0.507 | +1.916 |
| Pb | 16 | 15.669 | +0.331 | +0.908 |
| Se | 6 | 6.264 | -0.264 | -1.083 |
| N | 5 | 5.186 | -0.186 | -0.595 |

The nominal charges are oxidation states that were assumed with the composition, and not calculated, so they need not be this structure's. Against them the mean Bader charges are Yb +1.92 for +3 (64%), Pb +0.91 for +4 (23%), Se -1.08 for +4 (the opposite sign) and N -0.59 for -3 (20%).

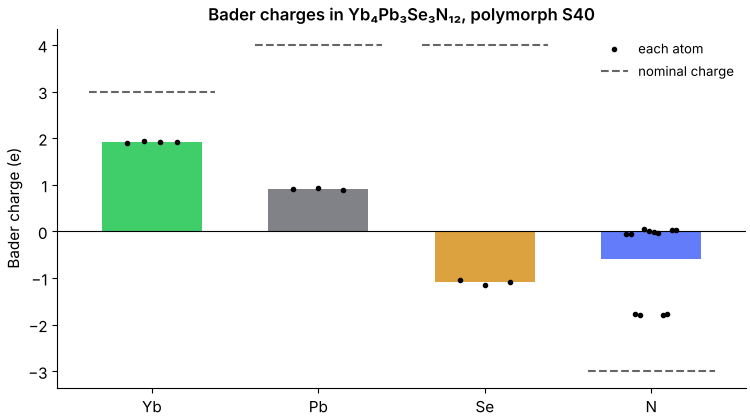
The Bader charge of each atom (dots) and each element's mean (bars), with the assumed nominal charges (dashed).

Neighbours are pairs with no third atom in the sphere that they span, and within 1.2 times either atom's nearest distance, with each distance scaled by the two covalent radii. A contact with under a fifth of the density of the densest one between the same elements is left out, as is one whose line dips twice. Along each pair's straight line the density of all electrons was interpolated, and its least value found. That lies close to the bond critical point of an unbent bond. It is low where closed shells touch, and higher where electrons are shared. Its place divides the distance into two radii.

| Pair | Distance (Å) | In the cell | Least density (e/Å³) | First radius (Å) | Second radius (Å) |
| --- | --- | --- | --- | --- | --- |
| N1–N5 | 1.097 | 1 | 4.819 | 0.55 | 0.55 |
| N6–N7 | 1.097 | 1 | 4.816 | 0.55 | 0.55 |
| N11–N2 | 1.097 | 1 | 4.813 | 0.55 | 0.55 |
| N12–N8 | 1.097 | 1 | 4.818 | 0.55 | 0.55 |
| Yb1–N4 | 2.246 | 1 | 0.518 | 1.17 | 1.08 |
| Yb1–N4 | 2.255 | 1 | 0.506 | 1.17 | 1.08 |
| Yb3–N10 | 2.272 | 1 | 0.490 | 1.18 | 1.09 |
| Yb3–N10 | 2.278 | 1 | 0.484 | 1.18 | 1.09 |
| Yb2–N3 | 2.295 | 2 | 0.468 | 1.19 | 1.10 |
| Yb1–N10 | 2.317 | 1 | 0.446 | 1.20 | 1.11 |
| Yb2–N9 | 2.324 | 1 | 0.445 | 1.19 | 1.14 |
| Yb4–N9 | 2.324 | 1 | 0.442 | 1.21 | 1.12 |
| Yb4–N3 | 2.325 | 1 | 0.443 | 1.21 | 1.12 |
| Yb4–N9 | 2.325 | 1 | 0.441 | 1.21 | 1.12 |
| Yb3–N4 | 2.330 | 1 | 0.439 | 1.19 | 1.14 |
| Yb4–N3 | 2.349 | 1 | 0.421 | 1.20 | 1.15 |
| Yb2–N9 | 2.352 | 1 | 0.419 | 1.20 | 1.15 |
| Yb3–N4 | 2.352 | 1 | 0.418 | 1.20 | 1.15 |
| Yb1–N10 | 2.360 | 1 | 0.408 | 1.20 | 1.16 |
| Pb2–N3 | 2.369 | 1 | 0.456 | 1.26 | 1.11 |
| Pb1–N9 | 2.410 | 1 | 0.417 | 1.28 | 1.13 |
| Pb3–N10 | 2.448 | 1 | 0.392 | 1.30 | 1.15 |
| Pb3–Se1 | 2.912 | 1 | 0.273 | 1.43 | 1.49 |
| Pb3–Se1 | 2.950 | 1 | 0.256 | 1.45 | 1.50 |
| Pb2–Se3 | 3.019 | 1 | 0.224 | 1.48 | 1.54 |
| Pb2–Se3 | 3.030 | 1 | 0.220 | 1.48 | 1.55 |
| Pb1–Se2 | 3.046 | 1 | 0.213 | 1.49 | 1.55 |
| Pb1–Se2 | 3.052 | 1 | 0.210 | 1.50 | 1.56 |
| Pb1–Se2 | 3.055 | 1 | 0.209 | 1.50 | 1.56 |
| Pb1–Se2 | 3.059 | 1 | 0.208 | 1.50 | 1.56 |
| Pb2–Se3 | 3.075 | 1 | 0.203 | 1.51 | 1.57 |
| Pb2–Se3 | 3.083 | 1 | 0.201 | 1.51 | 1.57 |
| Pb3–Se1 | 3.152 | 1 | 0.179 | 1.54 | 1.61 |
| Yb3–Se2 | 2.872 | 1 | 0.234 | 1.32 | 1.55 |
| Yb4–Se3 | 2.968 | 1 | 0.212 | 1.37 | 1.60 |
| Yb4–Se3 | 2.979 | 1 | 0.208 | 1.37 | 1.61 |
| Yb1–Se1 | 3.005 | 1 | 0.195 | 1.38 | 1.62 |
| Yb2–Se2 | 3.025 | 1 | 0.182 | 1.39 | 1.63 |
| Yb2–Se2 | 3.027 | 1 | 0.181 | 1.39 | 1.63 |
| Yb1–Se1 | 3.028 | 1 | 0.185 | 1.39 | 1.64 |
| Yb2–Yb4 | 3.257 | 1 | 0.128 | 1.63 | 1.63 |
| Yb2–Yb4 | 3.261 | 1 | 0.128 | 1.63 | 1.63 |
| Yb2–Yb4 | 3.267 | 1 | 0.132 | 1.63 | 1.63 |
| Yb1–Pb3 | 3.306 | 1 | 0.106 | 1.55 | 1.75 |
| Yb1–Pb3 | 3.330 | 1 | 0.105 | 1.53 | 1.80 |
| Yb1–Pb1 | 3.936 | 1 | 0.051 | 1.85 | 2.09 |
| Yb3–Pb1 | 4.041 | 1 | 0.048 | 1.90 | 2.14 |
| Yb3–Pb1 | 4.048 | 1 | 0.048 | 1.90 | 2.15 |
| Yb3–Pb1 | 4.072 | 1 | 0.047 | 1.91 | 2.16 |
| Yb3–Pb1 | 4.077 | 1 | 0.047 | 1.92 | 2.16 |

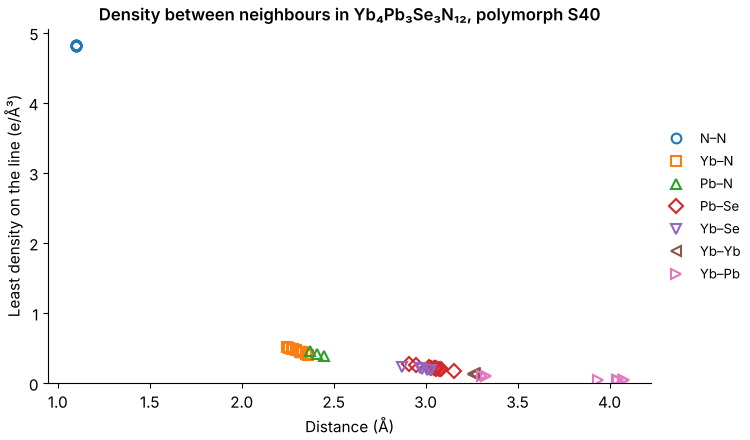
The least electron density on the straight line between each pair of neighbours, against their distance.

This is the density in e/Å³ along the densest contact of each pair of elements, against the share of the way from the first atom to the second.

| Share | N–N, 1.10 Å | Yb–N, 2.25 Å | Pb–N, 2.37 Å | Pb–Se, 2.91 Å | Yb–Se, 2.87 Å | Yb–Yb, 3.27 Å | Yb–Pb, 3.31 Å |
| --- | --- | --- | --- | --- | --- | --- | --- |
| 0.15 | 23.8 | 59.4 | 37.8 | 20.4 | 20.1 | 12.3 | 11.9 |
| 0.20 | 9.46 | 17.2 | 16.4 | 8.31 | 6.79 | 4.37 | 4.23 |
| 0.25 | 6.06 | 7.44 | 7.82 | 3.25 | 2.97 | 1.67 | 1.61 |
| 0.30 | 5.25 | 3.83 | 3.6 | 1.37 | 1.29 | 0.636 | 0.601 |
| 0.35 | 5.03 | 2.02 | 1.73 | 0.673 | 0.58 | 0.289 | 0.255 |
| 0.40 | 4.92 | 1.09 | 0.928 | 0.398 | 0.315 | 0.172 | 0.138 |
| 0.45 | 4.84 | 0.673 | 0.592 | 0.293 | 0.237 | 0.139 | 0.108 |
| 0.50 | 4.82 | 0.53 | 0.471 | 0.274 | 0.251 | 0.132 | 0.111 |
| 0.55 | 4.84 | 0.537 | 0.465 | 0.313 | 0.321 | 0.139 | 0.139 |
| 0.60 | 4.92 | 0.659 | 0.548 | 0.404 | 0.442 | 0.172 | 0.203 |
| 0.65 | 5.03 | 0.904 | 0.732 | 0.561 | 0.629 | 0.288 | 0.353 |
| 0.70 | 5.25 | 1.31 | 1.06 | 0.806 | 0.902 | 0.64 | 0.724 |
| 0.75 | 6.05 | 1.89 | 1.56 | 1.24 | 1.37 | 1.68 | 1.77 |
| 0.80 | 9.48 | 2.67 | 2.27 | 2.69 | 2.92 | 4.38 | 4.98 |
| 0.85 | 23.8 | 3.63 | 3.14 | 10.9 | 11.7 | 12.4 | 14.3 |

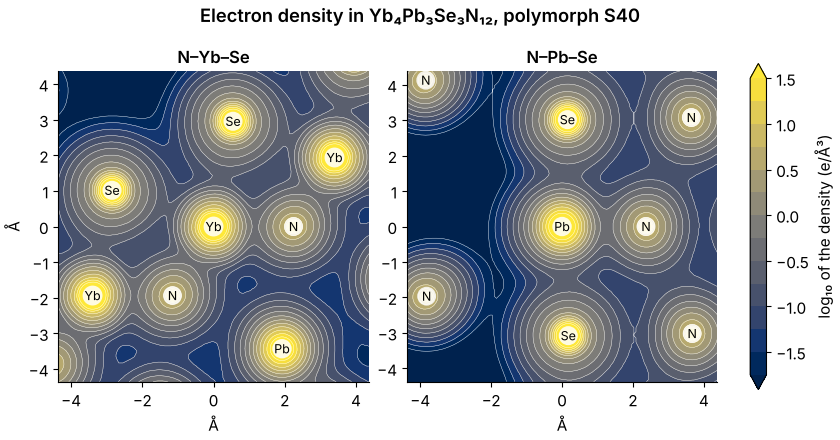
The density of all electrons in planes through N–Yb–Se and N–Pb–Se, with contours a quarter of a decade apart. Atoms within 0.35 Å of a plane are labelled.

The electron localisation function, ELF, is near 1 where electrons pair, 0.5 in a uniform gas, and near 0 between closed shells. It was found from the smooth valence orbitals, as the mean of the two spins', on a grid of 24×28×168 points, so it is only qualitative near a nucleus, and means nothing inside the cores. These are its values along the same lines.

| Share | N–N | Yb–N | Pb–N | Pb–Se | Yb–Se | Yb–Yb | Yb–Pb |
| --- | --- | --- | --- | --- | --- | --- | --- |
| 0.25 | 0.50 | 0.83 | 0.13 | 0.23 | 0.71 | 0.61 | 0.60 |
| 0.30 | 0.65 | 0.75 | 0.20 | 0.37 | 0.53 | 0.32 | 0.35 |
| 0.35 | 0.77 | 0.60 | 0.30 | 0.39 | 0.29 | 0.11 | 0.12 |
| 0.40 | 0.83 | 0.39 | 0.35 | 0.29 | 0.11 | 0.06 | 0.05 |
| 0.45 | 0.86 | 0.21 | 0.29 | 0.25 | 0.12 | 0.07 | 0.05 |
| 0.50 | 0.87 | 0.17 | 0.26 | 0.34 | 0.32 | 0.09 | 0.09 |
| 0.55 | 0.86 | 0.29 | 0.34 | 0.52 | 0.68 | 0.07 | 0.14 |
| 0.60 | 0.83 | 0.55 | 0.53 | 0.70 | 0.85 | 0.06 | 0.20 |
| 0.65 | 0.76 | 0.75 | 0.70 | 0.80 | 0.89 | 0.11 | 0.29 |
| 0.70 | 0.65 | 0.82 | 0.77 | 0.83 | 0.90 | 0.33 | 0.38 |
| 0.75 | 0.50 | 0.82 | 0.78 | 0.83 | 0.88 | 0.61 | 0.31 |

| Pair | Mean ELF where the density is least |
| --- | --- |
| N–N | 0.87 |
| Yb–N | 0.18 |
| Pb–N | 0.28 |
| Pb–Se | 0.26 |
| Yb–Se | 0.14 |
| Yb–Yb | 0.08 |
| Yb–Pb | 0.06 |

Its maxima above 0.6 that lie over 0.45 Å from every nucleus mark bonding pairs, lone pairs, or the closed outer shell of an anion or a cation. One this close to a heavy atom can lie inside its core. In a void with almost no density the function is unreliable. Those over 0.5 Å beyond the nearest atom's covalent radius aren't listed. This is the highest beside each site.

| Nearest site | ELF | Fractional position | Distance (Å) | Next nearest | Its distance (Å) |
| --- | --- | --- | --- | --- | --- |
| N6 | 0.97 | 0.375 0.286 0.375 | 0.72 | N7 | 1.81 |
| N12 | 0.97 | 0.000 0.643 0.548 | 0.66 | N8 | 1.76 |
| N5 | 0.97 | 0.250 0.143 0.488 | 0.72 | N1 | 1.82 |
| N1 | 0.97 | 0.583 0.750 0.452 | 0.69 | N5 | 1.79 |
| N2 | 0.97 | 0.458 0.679 0.631 | 0.71 | N11 | 1.81 |
| N8 | 0.97 | 0.708 0.179 0.577 | 0.76 | N12 | 1.86 |
| N11 | 0.97 | 0.125 0.071 0.667 | 0.70 | N2 | 1.79 |
| N7 | 0.97 | 0.667 0.714 0.327 | 0.74 | N6 | 1.84 |
| Se1 | 0.91 | 0.208 0.500 0.738 | 0.88 | N11 | 2.96 |
| Se3 | 0.91 | 0.625 0.250 0.244 | 0.82 | Pb2 | 3.06 |
| Se2 | 0.90 | 0.167 0.893 0.970 | 0.95 | Yb3 | 1.92 |
| Yb3 | 0.86 | 0.208 0.964 0.881 | 0.53 | N10 | 2.00 |
| Yb1 | 0.86 | 0.583 0.464 0.845 | 0.51 | N4 | 2.02 |
| Yb2 | 0.85 | 0.667 0.929 0.101 | 0.54 | N9 | 1.96 |
| N10 | 0.85 | 0.792 0.071 0.857 | 0.66 | Yb1 | 1.85 |
| Yb4 | 0.85 | 0.042 0.321 0.143 | 0.52 | N9 | 2.17 |
| N3 | 0.85 | 0.042 0.929 0.131 | 0.68 | Yb4 | 1.88 |
| N9 | 0.85 | 0.750 0.464 0.089 | 0.66 | Yb2 | 1.80 |
| N4 | 0.85 | 0.292 0.321 0.893 | 0.70 | Yb3 | 1.83 |
| Pb2 | 0.65 | 0.125 0.750 0.274 | 1.47 | N7 | 2.71 |
| Pb3 | 0.60 | 0.708 0.000 0.714 | 1.47 | N11 | 2.50 |

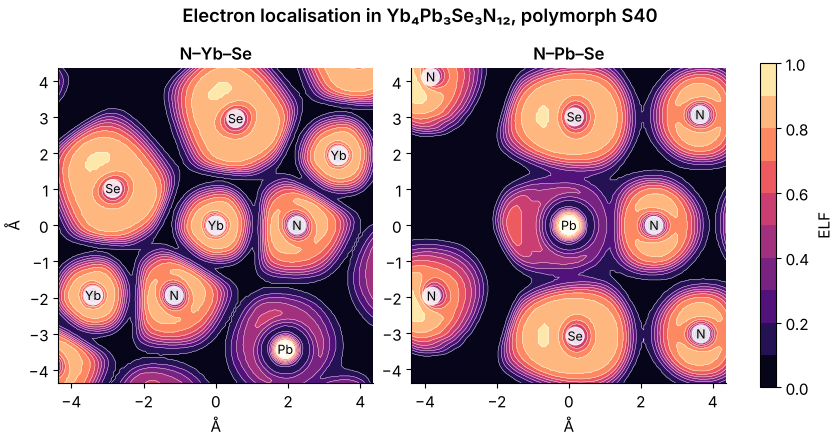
The electron localisation function of the valence electrons in planes through N–Yb–Se and N–Pb–Se. Atoms within 0.35 Å of a plane are labelled, and values inside their cores mean nothing. Any specks or ragged edges where the density is low are numerical noise.

VASP averages an electron's electrostatic energy in the smooth density over a small sphere round each nucleus. Between atoms of one element, a lower energy tends to bind the core electrons more tightly. It isn't a core level, which also feels exchange and correlation, and the true shape of the atom's own shells inside its sphere. So calculated core levels can split by more or less. These are VASP's values in eV, with the atoms in order of atomic number.

```
 average (electrostatic) potential at core
       1-127.4368       2-127.1823       3-123.2936       4-121.8504       5-127.4374
       6-127.7075       7-127.7222       8-127.2742       9-123.0592      10-122.4103
      11-127.1951      12-127.2755      13 -59.3693      14 -60.4509      15 -60.2082
      16 -78.3333      17 -79.7027      18 -78.7176      19 -79.6173      20 -59.4156
      21 -59.6176      22 -58.8549
```

| Site | Energy at the core (eV) | Below the element's mean (eV) | Madelung potential of the Bader charges (V) | Of the nominal charges (V) |
| --- | --- | --- | --- | --- |
| Yb1 | -78.333 | -0.76 | -18.07 | +192.35 |
| Yb2 | -79.703 | +0.61 | -17.93 | +277.82 |
| Yb3 | -78.718 | -0.38 | -17.74 | +246.48 |
| Yb4 | -79.617 | +0.52 | -17.70 | +235.35 |
| Pb1 | -59.416 | +0.12 | -7.60 | +318.21 |
| Pb2 | -59.618 | +0.32 | -8.16 | +97.23 |
| Pb3 | -58.855 | -0.44 | -7.99 | +46.51 |
| Se1 | -59.369 | -0.64 | +8.24 | +54.58 |
| Se2 | -60.451 | +0.44 | +10.54 | +323.29 |
| Se3 | -60.208 | +0.20 | +8.89 | +112.94 |
| N1 | -127.437 | +1.62 | -0.14 | -383.76 |
| N2 | -127.182 | +1.36 | -0.45 | -258.20 |
| N3 | -123.294 | -2.53 | +19.98 | +294.55 |
| N4 | -121.850 | -3.97 | +19.76 | +300.68 |
| N5 | -127.437 | +1.62 | -1.53 | -393.97 |
| N6 | -127.707 | +1.89 | -0.84 | -226.93 |
| N7 | -127.722 | +1.90 | -0.42 | -182.49 |
| N8 | -127.274 | +1.45 | -0.48 | -374.10 |
| N9 | -123.059 | -2.76 | +19.79 | +341.20 |
| N10 | -122.410 | -3.41 | +19.81 | +257.26 |
| N11 | -127.195 | +1.37 | -1.43 | -215.11 |
| N12 | -127.275 | +1.46 | -1.46 | -386.61 |

The Madelung potentials are Ewald sums over point charges at the other nuclei. A higher one binds electrons more tightly, but it leaves out the atom's own charge and the shapes of its neighbours, so it need not follow small shifts. Their energy, E = ½ Σ qV, is -7.49 eV per atom with the Bader charges and 235.21 with the nominal ones.

## Vibrations at the zone centre, in DFT: polymorph S40 of Yb4Pb3Se3N12

### The relaxed cell

A calculation with spin can converge on a state that isn't the lowest. With a U, here 5.48 eV on Yb, several fillings of a partly filled shell can each be self-consistent too. So a single point in r²SCAN+rVV10+U came before the relaxation, on a coarse k-mesh and with scf.lower_state_search set to standard. At that setting our DFT code can try other magnetic orders of the same cell and keep a lower one. It doesn't always try any, and no setting proves that a state is the lowest.

That run ended at an energy of -112022.7303 eV, with a net moment of 0.00 μB in its cell. The magnetic atoms kept the relative signs that they started with. The relaxed cell has a net moment of 0.00 μB, with opposed moments (2 Yb up, 2 Yb down). The table has each atom that was given a starting moment or ended either run with at least 0.3 μB. These moments needn't add up to the cell's.

| Atom | Start (μB) | After the single point (μB) | Relaxed (μB) |
|---|---:|---:|---:|
| Yb1 | 0.98 | 0.98 | 0.98 |
| Yb2 | 0.98 | 0.98 | 0.98 |
| Yb3 | -0.98 | -0.98 | -0.98 |
| Yb4 | -0.98 | -0.98 | -0.98 |

Frequencies are curvatures of the energy at its minimum, and a low one moves a lot with a small error in the structure. So the cell and the atoms were relaxed again with the settings that give the forces: r²SCAN+rVV10 with a Hubbard U of 5.48 eV on Yb in our DFT code, with projector-augmented waves up to 500 eV and a mesh of 9×8×2 k-points through Γ. All the runs here are without spin–orbit coupling. Our DFT code's steps follow, between which the energy can also shift slightly as the basis follows the cell. The aim was forces under 0.004 eV/Å and stresses under 0.01 GPa.

| Step | Energy above the lowest (meV/atom) | Largest force component (eV/Å) | Pressure (GPa) |
| --- | --- | --- | --- |
| 1 | 2.951 | 0.0907 | -0.203 |
| 2 | 2.467 | 0.0376 | -0.022 |
| 3 | 2.443 | 0.0627 | -0.021 |
| 4 | 2.332 | 0.0207 | -0.033 |
| 5 | 2.280 | 0.1114 | -0.023 |
| 6 | 2.251 | 0.0248 | 0.008 |
| 7 | 2.226 | 0.0285 | -0.008 |
| 8 | 2.211 | 0.1475 | -0.063 |
| 9 | 2.209 | 0.0607 | 0.011 |
| 10 | 2.202 | 0.0357 | 0.004 |
| 11 | 2.189 | 0.0045 | -0.006 |
| 12 | 2.189 | 0.0044 | -0.006 |
| 13 | 2.174 | 0.0996 | 0.007 |
| 14 | 2.138 | 0.1762 | -0.014 |
| 15 | 2.070 | 0.1724 | -0.014 |
| 16 | 2.002 | 0.3973 | -0.193 |
| 17 | 1.846 | 0.4086 | 0.120 |
| 18 | 1.702 | 0.3717 | -0.049 |
| 19 | 1.481 | 0.3847 | -0.069 |
| 20 | 1.197 | 0.5810 | -0.099 |
| 21 | 0.982 | 0.5993 | -0.162 |
| 22 | 0.811 | 0.2154 | -0.086 |
| 23 | 0.537 | 0.0193 | -0.007 |
| 24 | 0.415 | 0.0764 | -0.027 |
| 25 | 0.344 | 0.2444 | -0.093 |
| 26 | 0.317 | 0.1484 | -0.056 |
| 27 | 0.288 | 0.2892 | -0.060 |
| 28 | 0.266 | 0.1038 | -0.011 |
| 29 | 0.222 | 0.0034 | 0.000 |
| 30 | 0.186 | 0.0668 | -0.026 |
| 31 | 0.164 | 0.0908 | -0.025 |
| 32 | 0.147 | 0.0755 | -0.010 |
| 33 | 0.125 | 0.0410 | -0.004 |
| 34 | 0.099 | 0.0319 | -0.017 |
| 35 | 0.101 | 0.0755 | 0.042 |
| 36 | 0.070 | 0.0622 | 0.027 |
| 37 | 0.057 | 0.0282 | -0.011 |
| 38 | 0.048 | 0.0591 | -0.019 |
| 39 | 0.037 | 0.0659 | -0.023 |
| 40 | 0.030 | 0.0610 | -0.009 |
| 41 | 0.022 | 0.0754 | -0.013 |
| 42 | 0.013 | 0.0251 | -0.003 |
| 43 | 0.009 | 0.0252 | 0.005 |
| 44 | 0.005 | 0.0205 | -0.005 |
| 45 | 0.003 | 0.0277 | -0.013 |
| 46 | 0.002 | 0.0083 | -0.001 |
| 47 | 0.002 | 0.0076 | -0.003 |
| 48 | 0.001 | 0.0075 | -0.003 |
| 49 | 0.000 | 0.0056 | -0.002 |
| 50 | 0.000 | 0.0041 | -0.001 |
| 51 | 0.000 | 0.0028 | 0.001 |
| 52 | 0.000 | 0.0033 | 0.002 |
| 53 | 0.001 | 0.0037 | 0.001 |
| 54 | 0.279 | 0.0076 | 0.004 |
| 55 | 0.279 | 0.0053 | -0.003 |
| 56 | 0.279 | 0.0059 | 0.003 |
| 57 | 0.279 | 0.0063 | -0.004 |
| 58 | 0.279 | 0.0047 | 0.002 |
| 59 | 0.279 | 0.0041 | -0.003 |
| 60 | 0.279 | 0.0007 | 0.000 |
| 61 | 0.279 | 0.0007 | 0.000 |

The volume went from 22.740 to 21.281 Å³ per atom. The total energy at rest is -5091.9461 eV per atom, which compares only with runs of the same build and settings and the same U. The space group is P1 and the point group 1. The gap on this mesh is 0.45 eV. The primitive cell that it returned, averaged over that symmetry, has these vectors, as rows in Å. They fix the Cartesian axes x, y and z of every tensor below:

```
 3.8666  -0.0001  -0.0531
 0.0002   4.7041   0.0098
 0.3563   2.2727  25.7396
```

| Atom | Fractional coordinates in the primitive cell | Moment (μB) |
| --- | --- | --- |
| N1 | 0.29233 0.98234 0.45350 | 0.00 |
| N2 | 0.30619 0.90396 0.63364 | 0.00 |
| N3 | 0.21221 0.74423 0.14503 | 0.00 |
| N4 | 0.21195 0.37205 0.89837 | 0.00 |
| N5 | 0.13025 0.17272 0.45362 | 0.00 |
| N6 | 0.61792 0.53580 0.36379 | 0.00 |
| N7 | 0.80680 0.70926 0.36341 | 0.00 |
| N8 | 0.63002 0.43776 0.54411 | 0.00 |
| N9 | 0.71225 0.27295 0.09597 | 0.00 |
| N10 | 0.71197 0.89231 0.85515 | 0.00 |
| N11 | 0.11424 1.07465 0.63417 | 0.00 |
| N12 | 0.79255 0.62799 0.54401 | 0.00 |
| Se1 | 0.21199 0.43261 0.76468 | 0.00 |
| Se2 | 0.21225 0.81619 0.01080 | 0.00 |
| Se3 | 0.71216 0.19806 0.23074 | 0.00 |
| Yb1 | 0.71198 0.39307 0.85362 | 0.98 |
| Yb2 | 0.71225 0.76953 0.09848 | 0.98 |
| Yb3 | 0.21196 0.87015 0.89973 | -0.98 |
| Yb4 | 0.21223 0.24757 0.14292 | -0.98 |
| Pb1 | 0.71228 0.32109 0.99841 | 0.00 |
| Pb2 | 0.21212 0.70098 0.23751 | 0.00 |
| Pb3 | 0.71200 -0.05889 0.76078 | 0.00 |

The spins are collinear and not all parallel, with 0.0 μB in the cell: opposed moments (2 Yb up, 2 Yb down); started from the lowest order of the magnetic calculations.

The U is the same as in the magnetic calculations, where it is calculated by linear response but marked as unsettled. A U belongs to its program's projectors, so this one is our DFT code's alone.

The tensors are averaged over the crystal's symmetry without its spins, which this order may break slightly.

### Displaced cells and force constants

Each atom that symmetry doesn't relate to an earlier one was moved by 0.015 Å, in as many directions as its site's symmetry needs, and in both senses unless symmetry turns one into the other. That takes 132 cells, where there would be 132 without symmetry. Our DFT code returned these energies in eV (at zero smearing) and forces along x, y and z in eV/Å, with the shifts in Å:

```
at rest; energy -112022.813190
N1 0.00053 -0.00069 -0.00002
N2 0.00045 -0.00064 -0.00006
N3 -0.00003 -0.00001 -0.00009
N4 0.00004 0.00008 -0.00012
N5 -0.00040 0.00068 0.00002
N6 -0.00039 -0.00046 0.00002
N7 0.00047 0.00048 -0.00002
N8 -0.00038 -0.00060 0.00002
N9 -0.00002 -0.00007 0.00013
N10 0.00002 0.00001 0.00010
N11 -0.00053 0.00056 0.00006
N12 0.00044 0.00051 -0.00005
Se1 0.00004 0.00008 0.00001
Se2 -0.00003 0.00001 0.00003
Se3 -0.00002 -0.00004 -0.00001
Yb1 -0.00004 -0.00006 0.00009
Yb2 -0.00004 -0.00003 0.00010
Yb3 -0.00003 0.00007 -0.00016
Yb4 -0.00005 0.00009 -0.00006
Pb1 -0.00003 0.00002 0.00001
Pb2 -0.00003 -0.00004 0.00001
Pb3 0.00001 0.00004 -0.00001

N1 moved by 0.01500 0.00000 -0.00021; energy -112022.807657
N1 -0.73623 1.02149 0.01554
N2 0.00044 -0.00064 -0.00010
N3 -0.00003 -0.00001 -0.00008
N4 0.00004 0.00008 -0.00011
N5 0.73435 -1.02154 -0.01561
N6 -0.00078 -0.00056 -0.00060
N7 0.00184 0.00062 0.00013
N8 -0.00072 -0.00092 0.00061
N9 -0.00002 -0.00007 0.00014
N10 0.00002 0.00001 0.00011
N11 -0.00051 0.00056 0.00003
N12 0.00179 0.00082 -0.00006
Se1 0.00004 0.00008 0.00001
Se2 -0.00003 0.00001 0.00003
Se3 -0.00002 -0.00004 0.00000
Yb1 -0.00004 -0.00006 0.00008
Yb2 -0.00004 -0.00003 0.00010
Yb3 -0.00003 0.00007 -0.00017
Yb4 -0.00005 0.00009 -0.00005
Pb1 -0.00003 0.00002 0.00000
Pb2 -0.00003 -0.00004 0.00003
Pb3 0.00001 0.00004 -0.00003

N1 moved by -0.01500 0.00000 0.00021; energy -112022.807593
N1 0.74704 -1.08723 -0.01606
N2 0.00046 -0.00064 -0.00001
N3 -0.00003 -0.00001 -0.00011
N4 0.00004 0.00008 -0.00013
N5 -0.74490 1.08726 0.01613
N6 -0.00003 -0.00039 0.00064
N7 -0.00089 0.00036 -0.00021
N8 -0.00004 -0.00031 -0.00057
N9 -0.00002 -0.00007 0.00012
N10 0.00002 0.00001 0.00009
N11 -0.00054 0.00056 0.00009
N12 -0.00091 0.00022 -0.00001
Se1 0.00004 0.00008 0.00001
Se2 -0.00003 0.00001 0.00002
Se3 -0.00001 -0.00004 -0.00002
Yb1 -0.00004 -0.00006 0.00010
Yb2 -0.00004 -0.00003 0.00011
Yb3 -0.00003 0.00007 -0.00015
Yb4 -0.00006 0.00009 -0.00006
Pb1 -0.00003 0.00002 0.00002
Pb2 -0.00002 -0.00004 0.00000
Pb3 0.00001 0.00004 0.00001

N1 moved by 0.00000 0.01500 0.00003; energy -112022.801594
N1 1.11109 -1.56374 -0.02395
N2 0.00046 -0.00063 0.00000
N3 -0.00003 -0.00001 -0.00010
N4 0.00004 0.00008 -0.00013
N5 -1.11097 1.56172 0.02382
N6 0.00016 0.00069 0.00012
N7 -0.00004 0.00037 0.00100
N8 -0.00008 0.00063 -0.00004
N9 -0.00002 -0.00007 0.00012
N10 0.00002 0.00001 0.00009
N11 -0.00053 0.00055 0.00010
N12 0.00014 0.00025 -0.00102
Se1 0.00004 0.00008 0.00002
Se2 -0.00003 0.00001 0.00002
Se3 -0.00002 -0.00004 -0.00004
Yb1 -0.00004 -0.00006 0.00010
Yb2 -0.00004 -0.00003 0.00010
Yb3 -0.00003 0.00007 -0.00015
Yb4 -0.00005 0.00009 -0.00006
Pb1 -0.00003 0.00002 0.00002
Pb2 -0.00003 -0.00003 -0.00003
Pb3 0.00001 0.00004 0.00001

N1 moved by 0.00000 -0.01500 -0.00003; energy -112022.802151
N1 -0.99977 1.45514 0.02165
N2 0.00045 -0.00064 -0.00011
N3 -0.00003 -0.00001 -0.00009
N4 0.00004 0.00008 -0.00011
N5 0.99994 -1.45312 -0.02152
N6 -0.00098 -0.00163 -0.00007
N7 0.00102 0.00060 -0.00106
N8 -0.00070 -0.00185 0.00007
N9 -0.00002 -0.00007 0.00014
N10 0.00002 0.00001 0.00011
N11 -0.00053 0.00056 0.00002
N12 0.00077 0.00078 0.00094
Se1 0.00004 0.00008 0.00001
Se2 -0.00003 0.00001 0.00003
Se3 -0.00002 -0.00004 0.00002
Yb1 -0.00004 -0.00006 0.00008
Yb2 -0.00004 -0.00003 0.00010
Yb3 -0.00003 0.00007 -0.00017
Yb4 -0.00005 0.00009 -0.00005
Pb1 -0.00003 0.00002 0.00000
Pb2 -0.00003 -0.00004 0.00006
Pb3 0.00001 0.00004 -0.00003

N1 moved by 0.00021 0.00132 0.01494; energy -112022.813077
N1 0.09033 -0.12933 -0.00388
N2 0.00050 -0.00069 -0.00011
N3 -0.00003 -0.00001 -0.00009
N4 0.00004 0.00008 -0.00013
N5 -0.09044 0.12915 0.00025
N6 -0.00092 -0.00039 0.00048
N7 0.00060 0.00147 0.00152
N8 0.00025 -0.00044 0.00036
N9 -0.00002 -0.00007 0.00012
N10 0.00002 0.00001 0.00010
N11 -0.00057 0.00060 0.00002
N12 0.00044 -0.00052 0.00144
Se1 0.00004 0.00008 0.00001
Se2 -0.00003 0.00001 0.00002
Se3 -0.00002 -0.00004 -0.00005
Yb1 -0.00004 -0.00006 0.00009
Yb2 -0.00004 -0.00003 0.00010
Yb3 -0.00003 0.00007 -0.00016
Yb4 -0.00005 0.00009 -0.00006
Pb1 -0.00003 0.00002 0.00001
Pb2 -0.00003 -0.00004 -0.00005
Pb3 0.00001 0.00004 -0.00001

N1 moved by -0.00021 -0.00132 -0.01494; energy -112022.813044
N1 -0.10575 0.15206 0.00891
N2 0.00040 -0.00059 0.00000
N3 -0.00003 -0.00001 -0.00010
N4 0.00004 0.00008 -0.00012
N5 0.10607 -0.15180 -0.00525
N6 0.00015 -0.00055 -0.00048
N7 0.00035 -0.00055 -0.00162
N8 -0.00100 -0.00077 -0.00031
N9 -0.00002 -0.00007 0.00014
N10 0.00002 0.00001 0.00011
N11 -0.00049 0.00053 0.00009
N12 0.00045 0.00151 -0.00149
Se1 0.00004 0.00008 0.00002
Se2 -0.00003 0.00001 0.00003
Se3 -0.00002 -0.00004 0.00004
Yb1 -0.00004 -0.00006 0.00009
Yb2 -0.00004 -0.00003 0.00010
Yb3 -0.00003 0.00007 -0.00016
Yb4 -0.00005 0.00009 -0.00006
Pb1 -0.00003 0.00002 0.00000
Pb2 -0.00002 -0.00003 0.00008
Pb3 0.00001 0.00004 -0.00001

N2 moved by 0.01500 0.00000 -0.00021; energy -112022.805608
N1 0.00053 -0.00068 0.00003
N2 -1.00408 1.05946 0.03687
N3 -0.00003 -0.00001 -0.00051
N4 0.00002 0.00008 -0.00049
N5 -0.00039 0.00068 0.00006
N6 -0.00036 -0.00042 0.00002
N7 0.00043 0.00043 -0.00003
N8 -0.00075 -0.00120 -0.00060
N9 -0.00003 -0.00007 -0.00032
N10 0.00004 -0.00001 0.00069
N11 1.00228 -1.05940 -0.03244
N12 0.00182 0.00108 -0.00022
Se1 0.00025 0.00007 -0.00098
Se2 -0.00003 0.00001 -0.00019
Se3 -0.00002 -0.00004 -0.00021
Yb1 -0.00003 -0.00004 0.00022
Yb2 -0.00004 -0.00003 0.00043
Yb3 -0.00002 0.00007 0.00004
Yb4 -0.00005 0.00009 0.00024
Pb1 -0.00003 0.00001 0.00039
Pb2 -0.00002 -0.00004 0.00035
Pb3 0.00048 -0.00009 -0.00336

N2 moved by -0.01500 0.00000 0.00021; energy -112022.805388
N1 0.00054 -0.00069 -0.00007
N2 1.04611 -1.15008 -0.03912
N3 -0.00002 -0.00001 0.00028
N4 0.00006 0.00007 0.00023
N5 -0.00042 0.00068 -0.00002
N6 -0.00043 -0.00051 0.00003
N7 0.00051 0.00052 -0.00001
N8 -0.00001 -0.00002 0.00062
N9 -0.00002 -0.00007 0.00054
N10 0.00000 0.00002 -0.00047
N11 -1.04446 1.14988 0.03486
N12 -0.00095 -0.00004 0.00009
Se1 -0.00015 0.00007 0.00103
Se2 -0.00002 0.00000 0.00022
Se3 -0.00001 -0.00004 0.00017
Yb1 -0.00006 -0.00009 -0.00005
Yb2 -0.00004 -0.00003 -0.00020
Yb3 -0.00004 0.00007 -0.00034
Yb4 -0.00006 0.00009 -0.00033
Pb1 -0.00004 0.00002 -0.00034
Pb2 -0.00003 -0.00004 -0.00029
Pb3 -0.00047 0.00017 0.00319

N2 moved by 0.00000 0.01500 0.00003; energy -112022.804026
N1 0.00053 -0.00068 -0.00007
N2 1.15515 -1.23191 -0.04170
N3 -0.00002 -0.00001 0.00037
N4 0.00003 0.00006 0.00018
N5 -0.00040 0.00067 -0.00002
N6 -0.00044 -0.00051 0.00003
N7 0.00052 0.00053 -0.00001
N8 -0.00033 0.00054 0.00003
N9 -0.00001 -0.00007 0.00062
N10 0.00001 0.00003 0.00011
N11 -1.15519 1.23048 0.03814
N12 0.00037 0.00045 0.00099
Se1 0.00007 0.00048 0.00021
Se2 -0.00002 0.00000 0.00028
Se3 -0.00001 -0.00004 0.00021
Yb1 -0.00003 0.00002 0.00000
Yb2 -0.00005 -0.00003 -0.00027
Yb3 -0.00003 0.00007 -0.00038
Yb4 -0.00006 0.00009 -0.00039
Pb1 -0.00004 0.00002 -0.00041
Pb2 -0.00003 -0.00004 -0.00036
Pb3 -0.00002 -0.00017 0.00245

N2 moved by 0.00000 -0.01500 -0.00003; energy -112022.804366
N1 0.00053 -0.00069 0.00003
N2 -1.05415 1.16661 0.03844
N3 -0.00004 -0.00001 -0.00059
N4 0.00005 0.00009 -0.00047
N5 -0.00041 0.00068 0.00005
N6 -0.00035 -0.00041 0.00002
N7 0.00043 0.00042 -0.00003
N8 -0.00046 -0.00177 -0.00001
N9 -0.00003 -0.00007 -0.00040
N10 0.00003 -0.00001 0.00014
N11 1.05402 -1.16531 -0.03462
N12 0.00054 0.00059 -0.00112
Se1 0.00003 -0.00032 -0.00024
Se2 -0.00003 0.00001 -0.00024
Se3 -0.00002 -0.00004 -0.00025
Yb1 -0.00006 -0.00014 0.00020
Yb2 -0.00004 -0.00003 0.00050
Yb3 -0.00004 0.00007 0.00007
Yb4 -0.00005 0.00009 0.00030
Pb1 -0.00003 0.00001 0.00046
Pb2 -0.00002 -0.00004 0.00042
Pb3 0.00005 0.00024 -0.00268

N2 moved by 0.00021 0.00132 0.01494; energy -112022.813065
N1 0.00049 -0.00063 -0.00008
N2 0.11143 -0.11996 -0.00647
N3 -0.00003 -0.00001 0.00001
N4 -0.00006 0.00008 0.00002
N5 -0.00037 0.00063 -0.00003
N6 -0.00040 -0.00047 0.00002
N7 0.00048 0.00049 -0.00002
N8 -0.00098 -0.00061 0.00049
N9 -0.00002 -0.00007 0.00025
N10 -0.00005 0.00001 0.00012
N11 -0.11021 0.11929 0.00172
N12 0.00025 0.00149 0.00150
Se1 -0.00039 -0.00005 0.00059
Se2 -0.00003 0.00001 0.00008
Se3 -0.00002 -0.00004 0.00004
Yb1 0.00012 -0.00005 0.00029
Yb2 -0.00004 -0.00003 0.00001
Yb3 -0.00002 0.00007 -0.00020
Yb4 -0.00006 0.00009 -0.00014
Pb1 -0.00004 0.00002 -0.00009
Pb2 -0.00003 -0.00004 -0.00008
Pb3 -0.00006 -0.00024 0.00196

N2 moved by -0.00021 -0.00132 -0.01494; energy -112022.813033
N1 0.00058 -0.00075 0.00004
N2 -0.12968 0.14002 0.01179
N3 -0.00003 -0.00001 -0.00020
N4 0.00013 0.00007 -0.00027
N5 -0.00043 0.00072 0.00007
N6 -0.00039 -0.00045 0.00003
N7 0.00047 0.00047 -0.00002
N8 0.00024 -0.00060 -0.00050
N9 -0.00002 -0.00007 0.00002
N10 0.00009 0.00001 0.00011
N11 0.12828 -0.13944 -0.00704
N12 0.00065 -0.00051 -0.00167
Se1 0.00045 0.00020 -0.00054
Se2 -0.00003 0.00000 -0.00003
Se3 -0.00002 -0.00004 -0.00006
Yb1 -0.00020 -0.00007 -0.00010
Yb2 -0.00004 -0.00003 0.00019
Yb3 -0.00004 0.00007 -0.00012
Yb4 -0.00005 0.00009 0.00002
Pb1 -0.00003 0.00002 0.00011
Pb2 -0.00002 -0.00004 0.00010
Pb3 0.00008 0.00031 -0.00194

N3 moved by 0.01500 0.00000 -0.00021; energy -112022.812260
N1 0.00053 -0.00069 -0.00002
N2 0.00045 -0.00064 -0.00006
N3 -0.12391 0.00000 0.00435
N4 -0.00034 0.00008 -0.00011
N5 -0.00041 0.00068 0.00002
N6 -0.00038 -0.00045 -0.00006
N7 0.00048 0.00048 0.00007
N8 -0.00038 -0.00060 0.00002
N9 0.01607 -0.00005 0.00001
N10 -0.00051 0.00000 0.00009
N11 -0.00053 0.00056 0.00006
N12 0.00044 0.00051 -0.00005
Se1 0.00002 0.00008 0.00002
Se2 0.01050 0.00001 -0.00018
Se3 0.01058 -0.00006 -0.00007
Yb1 0.00006 -0.00003 0.00007
Yb2 0.05391 0.00002 -0.00314
Yb3 0.00100 0.00004 -0.00017
Yb4 0.02485 0.00004 -0.00072
Pb1 -0.00012 0.00002 0.00000
Pb2 0.00769 -0.00005 -0.00013
Pb3 0.00002 0.00004 0.00001

N3 moved by -0.01500 0.00000 0.00021; energy -112022.812262
N1 0.00053 -0.00069 -0.00002
N2 0.00045 -0.00064 -0.00006
N3 0.12384 -0.00007 0.00097
N4 0.00042 0.00007 -0.00012
N5 -0.00041 0.00068 0.00002
N6 -0.00041 -0.00047 0.00010
N7 0.00047 0.00048 -0.00010
N8 -0.00038 -0.00060 0.00002
N9 -0.01602 -0.00008 0.00046
N10 0.00060 0.00000 0.00008
N11 -0.00053 0.00056 0.00006
N12 0.00044 0.00051 -0.00005
Se1 0.00006 0.00008 0.00002
Se2 -0.01053 0.00001 0.00011
Se3 -0.01063 0.00000 0.00022
Yb1 -0.00015 -0.00003 0.00007
Yb2 -0.05397 -0.00001 -0.00169
Yb3 -0.00110 0.00004 -0.00014
Yb4 -0.02503 0.00010 -0.00005
Pb1 0.00005 0.00003 0.00000
Pb2 -0.00773 -0.00002 0.00009
Pb3 -0.00002 0.00004 0.00001

N3 moved by 0.00000 0.01500 0.00003; energy -112022.812343
N1 0.00053 -0.00069 -0.00002
N2 0.00045 -0.00064 -0.00005
N3 0.00000 -0.11293 -0.00004
N4 0.00004 0.00007 -0.00008
N5 -0.00040 0.00068 0.00002
N6 -0.00038 -0.00044 0.00003
N7 0.00048 0.00049 -0.00003
N8 -0.00038 -0.00060 0.00002
N9 0.00004 0.02664 0.00046
N10 0.00002 -0.00001 0.00010
N11 -0.00053 0.00056 0.00006
N12 0.00044 0.00051 -0.00005
Se1 0.00004 0.00008 0.00002
Se2 -0.00003 0.00079 -0.00028
Se3 0.00001 0.02125 0.00091
Yb1 -0.00004 -0.00005 0.00007
Yb2 -0.00005 0.02831 -0.00119
Yb3 -0.00003 0.00010 -0.00015
Yb4 -0.00012 0.02579 0.00093
Pb1 -0.00004 0.00002 -0.00007
Pb2 -0.00008 0.01000 -0.00062
Pb3 0.00001 0.00004 -0.00001

N3 moved by 0.00000 -0.01500 -0.00003; energy -112022.812341
N1 0.00053 -0.00069 -0.00002
N2 0.00046 -0.00064 -0.00006
N3 -0.00005 0.11336 -0.00011
N4 0.00004 0.00008 -0.00021
N5 -0.00040 0.00068 0.00002
N6 -0.00041 -0.00047 0.00002
N7 0.00046 0.00046 0.00000
N8 -0.00038 -0.00060 0.00002
N9 -0.00009 -0.02676 -0.00097
N10 0.00002 0.00002 0.00009
N11 -0.00053 0.00056 0.00006
N12 0.00044 0.00051 -0.00005
Se1 0.00004 0.00008 0.00000
Se2 -0.00002 -0.00078 0.00054
Se3 -0.00004 -0.02131 -0.00059
Yb1 -0.00004 -0.00007 0.00013
Yb2 -0.00002 -0.02840 0.00185
Yb3 -0.00003 0.00004 -0.00018
Yb4 0.00001 -0.02608 -0.00122
Pb1 -0.00003 0.00001 0.00027
Pb2 0.00003 -0.01006 0.00041
Pb3 0.00001 0.00004 0.00000

N3 moved by 0.00021 0.00132 0.01494; energy -112022.811763
N1 0.00055 -0.00070 -0.00001
N2 0.00006 -0.00016 0.00002
N3 -0.00266 -0.00957 -0.19069
N4 0.00007 0.00011 0.00217
N5 -0.00042 0.00069 0.00002
N6 0.00026 -0.00047 0.00013
N7 -0.00020 0.00050 0.00023
N8 -0.00036 -0.00058 0.00001
N9 -0.00034 0.00294 -0.02416
N10 0.00007 0.00002 0.00343
N11 -0.00013 0.00008 0.00015
N12 0.00042 0.00048 -0.00006
Se1 0.00006 0.00007 0.00154
Se2 0.00016 0.00002 0.01344
Se3 -0.00016 0.00360 -0.01062
Yb1 -0.00007 -0.00009 -0.00169
Yb2 0.00113 0.00184 0.08480
Yb3 -0.00008 0.00006 -0.00385
Yb4 0.00082 0.00131 0.06454
Pb1 -0.00002 0.00011 0.00085
Pb2 0.00085 -0.00035 0.06266
Pb3 -0.00003 0.00004 -0.00290

N3 moved by -0.00021 -0.00132 -0.01494; energy -112022.811784
N1 0.00052 -0.00068 -0.00003
N2 0.00085 -0.00112 -0.00013
N3 0.00255 0.00945 0.18680
N4 0.00000 0.00004 -0.00238
N5 -0.00039 0.00067 0.00001
N6 -0.00106 -0.00047 -0.00007
N7 0.00115 0.00048 -0.00025
N8 -0.00040 -0.00062 0.00002
N9 0.00030 -0.00316 0.02457
N10 -0.00003 -0.00001 -0.00319
N11 -0.00093 0.00104 -0.00003
N12 0.00046 0.00053 -0.00005
Se1 0.00002 0.00009 -0.00149
Se2 -0.00022 -0.00001 -0.01347
Se3 0.00012 -0.00361 0.01031
Yb1 -0.00002 -0.00003 0.00184
Yb2 -0.00123 -0.00181 -0.08603
Yb3 0.00002 0.00008 0.00349
Yb4 -0.00093 -0.00109 -0.06433
Pb1 -0.00004 -0.00007 -0.00092
Pb2 -0.00083 0.00024 -0.05754
Pb3 0.00005 0.00004 0.00284

N4 moved by 0.01500 0.00000 -0.00021; energy -112022.812306
N1 0.00054 -0.00070 -0.00002
N2 0.00044 -0.00066 -0.00015
N3 -0.00043 -0.00001 -0.00011
N4 -0.11802 0.00012 0.00433
N5 -0.00041 0.00069 0.00002
N6 -0.00040 -0.00046 0.00002
N7 0.00048 0.00048 -0.00002
N8 -0.00039 -0.00061 0.00002
N9 -0.00166 -0.00007 0.00018
N10 0.02368 -0.00008 -0.00024
N11 -0.00056 0.00057 0.00017
N12 0.00044 0.00052 -0.00005
Se1 0.01275 0.00004 -0.00014
Se2 0.00192 0.00000 -0.00007
Se3 -0.00001 -0.00004 -0.00001
Yb1 0.05400 0.00001 -0.00318
Yb2 0.00039 -0.00002 0.00012
Yb3 0.02980 0.00006 -0.00090
Yb4 -0.00004 0.00008 -0.00002
Pb1 -0.00179 0.00002 0.00002
Pb2 -0.00002 -0.00004 0.00003
Pb3 -0.00074 0.00009 0.00000

N4 moved by -0.01500 0.00000 0.00021; energy -112022.812304
N1 0.00054 -0.00070 -0.00002
N2 0.00047 -0.00062 0.00004
N3 0.00035 -0.00002 -0.00013
N4 0.11820 0.00007 0.00107
N5 -0.00041 0.00069 0.00002
N6 -0.00040 -0.00046 0.00002
N7 0.00047 0.00048 -0.00002
N8 -0.00038 -0.00061 0.00002
N9 0.00164 -0.00006 0.00016
N10 -0.02364 0.00006 0.00039
N11 -0.00050 0.00056 -0.00005
N12 0.00044 0.00052 -0.00005
Se1 -0.01267 0.00009 0.00021
Se2 -0.00197 0.00002 -0.00005
Se3 -0.00002 -0.00004 0.00000
Yb1 -0.05416 -0.00010 -0.00166
Yb2 -0.00045 -0.00001 0.00014
Yb3 -0.02987 0.00005 -0.00008
Yb4 -0.00008 0.00008 -0.00001
Pb1 0.00172 0.00002 -0.00003
Pb2 -0.00003 -0.00004 0.00003
Pb3 0.00075 0.00001 -0.00001

N4 moved by 0.00000 0.01500 0.00003; energy -112022.812534
N1 0.00054 -0.00069 -0.00002
N2 0.00046 -0.00065 -0.00005
N3 -0.00003 -0.00002 -0.00003
N4 0.00004 -0.08775 -0.00088
N5 -0.00041 0.00068 0.00002
N6 -0.00039 -0.00045 0.00002
N7 0.00047 0.00047 -0.00002
N8 -0.00038 -0.00060 0.00002
N9 -0.00002 0.00123 -0.00002
N10 -0.00001 0.03315 -0.00094
N11 -0.00053 0.00056 0.00006
N12 0.00044 0.00051 -0.00005
Se1 0.00005 0.00053 0.00049
Se2 -0.00002 0.00489 0.00056
Se3 -0.00002 0.00007 -0.00004
Yb1 -0.00003 0.03508 0.00125
Yb2 -0.00004 -0.00041 -0.00015
Yb3 -0.00005 0.00929 -0.00064
Yb4 -0.00006 -0.00029 -0.00013
Pb1 -0.00003 0.00457 0.00005
Pb2 -0.00002 -0.00016 0.00004
Pb3 0.00001 -0.00004 0.00045

N4 moved by 0.00000 -0.01500 -0.00003; energy -112022.812533
N1 0.00053 -0.00069 -0.00002
N2 0.00045 -0.00063 -0.00006
N3 -0.00003 -0.00001 -0.00010
N4 0.00002 0.08760 0.00028
N5 -0.00040 0.00068 0.00002
N6 -0.00039 -0.00046 0.00002
N7 0.00047 0.00048 -0.00002
N8 -0.00038 -0.00060 0.00002
N9 -0.00002 -0.00138 0.00007
N10 0.00004 -0.03318 0.00005
N11 -0.00053 0.00057 0.00006
N12 0.00044 0.00051 -0.00005
Se1 0.00003 -0.00036 -0.00024
Se2 -0.00003 -0.00487 -0.00010
Se3 -0.00002 -0.00014 -0.00001
Yb1 -0.00005 -0.03515 -0.00035
Yb2 -0.00003 0.00037 0.00021
Yb3 -0.00002 -0.00886 0.00031
Yb4 -0.00006 0.00046 0.00004
Pb1 -0.00003 -0.00455 0.00006
Pb2 -0.00003 0.00009 0.00001
Pb3 0.00001 0.00010 -0.00021

N4 moved by 0.00021 0.00132 0.01494; energy -112022.812151
N1 0.00054 -0.00070 -0.00003
N2 0.00010 -0.00032 0.00006
N3 0.00000 0.00004 0.00220
N4 -0.00186 -0.00792 -0.13817
N5 -0.00041 0.00069 0.00001
N6 -0.00073 -0.00085 0.00008
N7 0.00081 0.00087 0.00006
N8 -0.00037 -0.00058 0.00001
N9 0.00005 0.00005 0.00499
N10 -0.00029 0.00275 -0.02296
N11 -0.00016 0.00024 0.00017
N12 0.00043 0.00049 -0.00006
Se1 0.00022 0.00056 0.01344
Se2 -0.00004 0.00047 -0.00067
Se3 0.00000 -0.00004 0.00168
Yb1 0.00108 0.00356 0.08220
Yb2 -0.00005 -0.00013 -0.00046
Yb3 0.00075 0.00067 0.05660
Yb4 -0.00008 0.00005 -0.00185
Pb1 0.00000 0.00042 0.00261
Pb2 -0.00006 -0.00002 -0.00237
Pb3 0.00004 -0.00034 0.00244

N4 moved by -0.00021 -0.00132 -0.01494; energy -112022.812150
N1 0.00052 -0.00068 -0.00002
N2 0.00081 -0.00096 -0.00017
N3 -0.00006 -0.00007 -0.00235
N4 0.00195 0.00807 0.13867
N5 -0.00040 0.00067 0.00002
N6 -0.00007 -0.00008 -0.00003
N7 0.00014 0.00010 -0.00009
N8 -0.00039 -0.00062 0.00002
N9 -0.00009 -0.00019 -0.00459
N10 0.00033 -0.00281 0.02333
N11 -0.00089 0.00088 -0.00005
N12 0.00045 0.00053 -0.00005
Se1 -0.00014 -0.00040 -0.01353
Se2 -0.00001 -0.00044 0.00067
Se3 -0.00004 -0.00004 -0.00168
Yb1 -0.00119 -0.00362 -0.08344
Yb2 -0.00003 0.00007 0.00058
Yb3 -0.00081 -0.00054 -0.05661
Yb4 -0.00003 0.00013 0.00168
Pb1 -0.00006 -0.00039 -0.00222
Pb2 0.00001 -0.00005 0.00237
Pb3 -0.00003 0.00042 -0.00253

N5 moved by 0.01500 0.00000 -0.00021; energy -112022.807595
N1 0.74503 -1.08727 -0.01620
N2 0.00046 -0.00063 -0.00002
N3 -0.00003 -0.00001 -0.00011
N4 0.00004 0.00008 -0.00013
N5 -0.74690 1.08722 0.01634
N6 0.00098 -0.00035 -0.00020
N7 0.00010 0.00039 0.00061
N8 0.00097 -0.00031 0.00002
N9 -0.00002 -0.00007 0.00012
N10 0.00002 0.00001 0.00009
N11 -0.00053 0.00056 0.00010
N12 0.00010 0.00023 -0.00064
Se1 0.00004 0.00008 0.00002
Se2 -0.00003 0.00001 0.00002
Se3 -0.00002 -0.00004 -0.00002
Yb1 -0.00004 -0.00006 0.00009
Yb2 -0.00004 -0.00003 0.00011
Yb3 -0.00003 0.00007 -0.00015
Yb4 -0.00005 0.00009 -0.00006
Pb1 -0.00003 0.00002 0.00002
Pb2 -0.00003 -0.00004 0.00000
Pb3 0.00001 0.00004 0.00001

N5 moved by -0.01500 0.00000 0.00021; energy -112022.807655
N1 -0.73422 1.02152 0.01567
N2 0.00044 -0.00064 -0.00009
N3 -0.00003 -0.00001 -0.00008
N4 0.00004 0.00008 -0.00011
N5 0.73637 -1.02151 -0.01581
N6 -0.00178 -0.00060 0.00021
N7 0.00086 0.00060 -0.00065
N8 -0.00173 -0.00091 0.00004
N9 -0.00002 -0.00007 0.00014
N10 0.00002 0.00001 0.00011
N11 -0.00052 0.00056 0.00001
N12 0.00078 0.00082 0.00054
Se1 0.00004 0.00008 0.00001
Se2 -0.00003 0.00001 0.00003
Se3 -0.00001 -0.00004 0.00000
Yb1 -0.00004 -0.00006 0.00008
Yb2 -0.00004 -0.00003 0.00010
Yb3 -0.00003 0.00007 -0.00017
Yb4 -0.00006 0.00009 -0.00005
Pb1 -0.00003 0.00002 0.00000
Pb2 -0.00002 -0.00003 0.00003
Pb3 0.00001 0.00004 -0.00003

N5 moved by 0.00000 0.01500 0.00003; energy -112022.802151
N1 -0.99982 1.45311 0.02160
N2 0.00045 -0.00064 -0.00010
N3 -0.00003 -0.00001 -0.00008
N4 0.00004 0.00008 -0.00011
N5 0.99992 -1.45514 -0.02148
N6 -0.00096 -0.00056 -0.00100
N7 0.00107 0.00164 -0.00014
N8 -0.00069 -0.00088 0.00101
N9 -0.00002 -0.00007 0.00014
N10 0.00002 0.00001 0.00011
N11 -0.00052 0.00057 0.00000
N12 0.00076 0.00176 0.00000
Se1 0.00004 0.00008 0.00001
Se2 -0.00003 0.00001 0.00003
Se3 -0.00002 -0.00004 0.00002
Yb1 -0.00004 -0.00006 0.00008
Yb2 -0.00004 -0.00003 0.00010
Yb3 -0.00003 0.00007 -0.00017
Yb4 -0.00005 0.00009 -0.00006
Pb1 -0.00003 0.00002 0.00000
Pb2 -0.00003 -0.00003 0.00006
Pb3 0.00001 0.00004 -0.00003

N5 moved by 0.00000 -0.01500 -0.00003; energy -112022.801594
N1 1.11111 -1.56174 -0.02391
N2 0.00045 -0.00063 -0.00001
N3 -0.00003 -0.00001 -0.00010
N4 0.00004 0.00008 -0.00013
N5 -1.11095 1.56376 0.02378
N6 0.00014 -0.00037 0.00102
N7 -0.00009 -0.00066 0.00011
N8 -0.00010 -0.00034 -0.00096
N9 -0.00002 -0.00007 0.00012
N10 0.00002 0.00001 0.00009
N11 -0.00053 0.00055 0.00012
N12 0.00015 -0.00072 -0.00011
Se1 0.00004 0.00008 0.00002
Se2 -0.00003 0.00001 0.00002
Se3 -0.00002 -0.00004 -0.00004
Yb1 -0.00004 -0.00006 0.00010
Yb2 -0.00004 -0.00003 0.00011
Yb3 -0.00003 0.00007 -0.00015
Yb4 -0.00005 0.00009 -0.00006
Pb1 -0.00003 0.00002 0.00002
Pb2 -0.00003 -0.00004 -0.00003
Pb3 0.00001 0.00004 0.00001

N5 moved by 0.00021 0.00132 0.01494; energy -112022.813044
N1 -0.10587 0.15171 0.00525
N2 0.00049 -0.00067 -0.00010
N3 -0.00003 -0.00001 -0.00009
N4 0.00004 0.00008 -0.00013
N5 0.10615 -0.15189 -0.00889
N6 -0.00056 -0.00148 0.00139
N7 0.00109 0.00061 0.00039
N8 -0.00040 0.00038 0.00169
N9 -0.00002 -0.00007 0.00012
N10 0.00002 0.00001 0.00010
N11 -0.00058 0.00061 0.00000
N12 -0.00013 0.00057 0.00034
Se1 0.00004 0.00008 0.00001
Se2 -0.00003 0.00001 0.00002
Se3 -0.00002 -0.00005 -0.00005
Yb1 -0.00004 -0.00006 0.00009
Yb2 -0.00004 -0.00003 0.00010
Yb3 -0.00003 0.00007 -0.00016
Yb4 -0.00005 0.00009 -0.00006
Pb1 -0.00003 0.00002 0.00001
Pb2 -0.00003 -0.00002 -0.00004
Pb3 0.00001 0.00004 -0.00002

N5 moved by -0.00021 -0.00132 -0.01494; energy -112022.813077
N1 0.09051 -0.12907 -0.00026
N2 0.00041 -0.00060 -0.00001
N3 -0.00003 -0.00001 -0.00010
N4 0.00004 0.00008 -0.00012
N5 -0.09048 0.12915 0.00389
N6 -0.00024 0.00059 -0.00140
N7 -0.00016 0.00036 -0.00046
N8 -0.00037 -0.00154 -0.00160
N9 -0.00002 -0.00007 0.00014
N10 0.00002 0.00001 0.00011
N11 -0.00048 0.00051 0.00012
N12 0.00100 0.00046 -0.00041
Se1 0.00004 0.00008 0.00002
Se2 -0.00003 0.00001 0.00003
Se3 -0.00002 -0.00004 0.00003
Yb1 -0.00004 -0.00006 0.00009
Yb2 -0.00004 -0.00003 0.00010
Yb3 -0.00003 0.00007 -0.00016
Yb4 -0.00006 0.00009 -0.00006
Pb1 -0.00003 0.00002 0.00001
Pb2 -0.00003 -0.00005 0.00007
Pb3 0.00001 0.00004 -0.00001

N6 moved by 0.01500 0.00000 -0.00021; energy -112022.805645
N1 0.00016 -0.00013 -0.00061
N2 0.00049 -0.00068 -0.00006
N3 -0.00001 0.00000 0.00056
N4 0.00003 0.00008 -0.00044
N5 0.00098 0.00015 -0.00012
N6 -1.01147 -1.14590 0.02831
N7 1.00970 1.14576 -0.02421
N8 -0.00039 -0.00060 0.00007
N9 -0.00002 -0.00007 -0.00029
N10 0.00002 0.00001 -0.00022
N11 -0.00056 0.00060 0.00005
N12 0.00045 0.00051 -0.00002
Se1 0.00004 0.00008 -0.00015
Se2 -0.00003 0.00001 -0.00018
Se3 0.00024 -0.00005 -0.00098
Yb1 -0.00004 -0.00006 0.00031
Yb2 -0.00003 -0.00003 0.00023
Yb3 -0.00003 0.00007 0.00010
Yb4 -0.00005 0.00008 0.00017
Pb1 -0.00003 0.00001 0.00036
Pb2 0.00053 0.00009 -0.00320
Pb3 0.00001 0.00004 0.00028

N6 moved by -0.01500 0.00000 0.00021; energy -112022.805843
N1 0.00091 -0.00127 0.00057
N2 0.00041 -0.00059 -0.00005
N3 -0.00005 -0.00003 -0.00075
N4 0.00004 0.00007 0.00022
N5 -0.00178 0.00123 0.00018
N6 0.97345 1.05803 -0.02701
N7 -0.97149 -1.05785 0.02274
N8 -0.00037 -0.00059 -0.00004
N9 -0.00002 -0.00007 0.00057
N10 0.00002 0.00001 0.00045
N11 -0.00049 0.00051 0.00007
N12 0.00043 0.00051 -0.00009
Se1 0.00004 0.00008 0.00019
Se2 -0.00002 0.00001 0.00026
Se3 -0.00029 -0.00005 0.00094
Yb1 -0.00005 -0.00006 -0.00016
Yb2 -0.00005 -0.00003 -0.00005
Yb3 -0.00004 0.00007 -0.00045
Yb4 -0.00005 0.00010 -0.00029
Pb1 -0.00004 0.00002 -0.00037
Pb2 -0.00058 -0.00017 0.00339
Pb3 0.00000 0.00004 -0.00033

N6 moved by 0.00000 0.01500 0.00003; energy -112022.803770
N1 0.00046 0.00046 -0.00004
N2 0.00049 -0.00069 -0.00006
N3 -0.00002 0.00000 -0.00012
N4 0.00003 0.00008 -0.00049
N5 -0.00031 0.00059 -0.00100
N6 -1.15338 -1.26711 0.03118
N7 1.15340 1.26586 -0.02751
N8 -0.00038 -0.00059 0.00007
N9 -0.00001 -0.00008 -0.00020
N10 0.00001 0.00001 -0.00028
N11 -0.00057 0.00061 0.00005
N12 0.00044 0.00050 -0.00002
Se1 0.00004 0.00008 -0.00018
Se2 -0.00003 0.00001 -0.00024
Se3 -0.00003 0.00025 -0.00022
Yb1 -0.00004 -0.00006 0.00036
Yb2 -0.00004 -0.00003 0.00032
Yb3 -0.00003 0.00007 0.00015
Yb4 -0.00007 0.00016 0.00008
Pb1 -0.00003 0.00001 0.00040
Pb2 0.00001 -0.00020 -0.00259
Pb3 0.00001 0.00004 0.00033

N6 moved by 0.00000 -0.01500 -0.00003; energy -112022.804126
N1 0.00064 -0.00186 0.00000
N2 0.00041 -0.00058 -0.00005
N3 -0.00004 -0.00003 -0.00012
N4 0.00004 0.00007 0.00028
N5 -0.00053 0.00079 0.00106
N6 1.05084 1.19772 -0.02866
N7 -1.05069 -1.19644 0.02476
N8 -0.00038 -0.00060 -0.00004
N9 -0.00003 -0.00006 0.00050
N10 0.00003 0.00001 0.00051
N11 -0.00048 0.00050 0.00007
N12 0.00044 0.00051 -0.00009
Se1 0.00004 0.00008 0.00022
Se2 -0.00002 0.00000 0.00031
Se3 -0.00003 -0.00033 0.00025
Yb1 -0.00005 -0.00006 -0.00020
Yb2 -0.00004 -0.00003 -0.00014
Yb3 -0.00004 0.00007 -0.00050
Yb4 -0.00004 0.00002 -0.00022
Pb1 -0.00004 0.00003 -0.00041
Pb2 -0.00007 0.00012 0.00283
Pb3 0.00000 0.00004 -0.00038

N6 moved by 0.00021 0.00132 0.01494; energy -112022.813114
N1 -0.00010 -0.00049 0.00047
N2 0.00045 -0.00064 -0.00006
N3 -0.00011 -0.00001 0.00001
N4 0.00004 0.00008 -0.00011
N5 -0.00057 -0.00036 0.00144
N6 -0.07358 -0.08309 -0.00109
N7 0.07483 0.08369 -0.00298
N8 -0.00042 -0.00066 -0.00004
N9 -0.00009 -0.00008 0.00018
N10 0.00002 0.00001 0.00012
N11 -0.00053 0.00056 0.00006
N12 0.00047 0.00055 -0.00010
Se1 0.00004 0.00008 0.00002
Se2 -0.00003 0.00001 0.00001
Se3 -0.00032 0.00002 0.00035
Yb1 -0.00004 -0.00006 0.00008
Yb2 -0.00002 -0.00002 0.00006
Yb3 -0.00003 0.00007 -0.00016
Yb4 0.00006 0.00009 0.00017
Pb1 -0.00003 0.00001 0.00001
Pb2 -0.00007 0.00018 0.00158
Pb3 0.00001 0.00004 -0.00003

N6 moved by -0.00021 -0.00132 -0.01494; energy -112022.813088
N1 0.00115 -0.00090 -0.00048
N2 0.00045 -0.00064 -0.00005
N3 0.00005 -0.00001 -0.00022
N4 0.00004 0.00007 -0.00014
N5 -0.00026 0.00169 -0.00135
N6 0.09233 0.10428 0.00413
N7 -0.09340 -0.10481 -0.00006
N8 -0.00033 -0.00054 0.00007
N9 0.00005 -0.00006 0.00008
N10 0.00002 0.00001 0.00009
N11 -0.00053 0.00056 0.00006
N12 0.00041 0.00047 -0.00001
Se1 0.00004 0.00008 0.00001
Se2 -0.00002 0.00000 0.00004
Se3 0.00030 -0.00011 -0.00039
Yb1 -0.00004 -0.00006 0.00010
Yb2 -0.00006 -0.00003 0.00014
Yb3 -0.00003 0.00007 -0.00016
Yb4 -0.00018 0.00010 -0.00030
Pb1 -0.00004 0.00003 0.00001
Pb2 0.00002 -0.00025 -0.00158
Pb3 0.00001 0.00004 0.00000

N7 moved by 0.01500 0.00000 -0.00021; energy -112022.805846
N1 0.00189 -0.00125 0.00012
N2 0.00041 -0.00059 -0.00005
N3 -0.00003 0.00000 -0.00078
N4 0.00004 0.00007 0.00023
N5 -0.00078 0.00127 0.00060
N6 0.97152 1.05790 -0.02570
N7 -0.97325 -1.05776 0.02150
N8 -0.00037 -0.00060 -0.00002
N9 -0.00003 -0.00007 0.00058
N10 0.00003 0.00001 0.00046
N11 -0.00049 0.00051 0.00007
N12 0.00043 0.00050 -0.00010
Se1 0.00004 0.00008 0.00019
Se2 -0.00003 0.00000 0.00026
Se3 0.00017 -0.00009 0.00095
Yb1 -0.00005 -0.00006 -0.00016
Yb2 -0.00003 -0.00003 -0.00006
Yb3 -0.00004 0.00007 -0.00045
Yb4 -0.00004 0.00007 -0.00030
Pb1 -0.00004 0.00002 -0.00038
Pb2 0.00060 -0.00015 0.00339
Pb3 0.00000 0.00004 -0.00033

N7 moved by -0.01500 0.00000 0.00021; energy -112022.805645
N1 -0.00084 -0.00015 -0.00014
N2 0.00049 -0.00068 -0.00006
N3 -0.00002 -0.00002 0.00058
N4 0.00003 0.00008 -0.00044
N5 -0.00002 0.00011 -0.00055
N6 -1.00958 -1.14579 0.02710
N7 1.01147 1.14564 -0.02305
N8 -0.00039 -0.00060 0.00005
N9 -0.00001 -0.00007 -0.00030
N10 0.00001 0.00001 -0.00022
N11 -0.00056 0.00060 0.00005
N12 0.00045 0.00051 0.00000
Se1 0.00004 0.00008 -0.00015
Se2 -0.00003 0.00001 -0.00018
Se3 -0.00020 0.00002 -0.00098
Yb1 -0.00004 -0.00006 0.00032
Yb2 -0.00005 -0.00003 0.00024
Yb3 -0.00003 0.00007 0.00010
Yb4 -0.00007 0.00011 0.00018
Pb1 -0.00003 0.00001 0.00036
Pb2 -0.00066 0.00007 -0.00319
Pb3 0.00001 0.00004 0.00028

N7 moved by 0.00000 0.01500 0.00003; energy -112022.804127
N1 0.00069 -0.00082 0.00101
N2 0.00041 -0.00058 -0.00005
N3 -0.00003 0.00001 -0.00011
N4 0.00004 0.00007 0.00028
N5 -0.00052 0.00185 0.00005
N6 1.05069 1.19645 -0.02794
N7 -1.05059 -1.19754 0.02403
N8 -0.00038 -0.00060 -0.00002
N9 -0.00002 -0.00008 0.00050
N10 0.00003 0.00001 0.00051
N11 -0.00048 0.00050 0.00007
N12 0.00044 0.00051 -0.00011
Se1 0.00004 0.00008 0.00022
Se2 -0.00002 0.00001 0.00031
Se3 -0.00014 0.00021 0.00034
Yb1 -0.00005 -0.00006 -0.00020
Yb2 -0.00005 -0.00003 -0.00013
Yb3 -0.00004 0.00008 -0.00050
Yb4 -0.00005 0.00015 -0.00024
Pb1 -0.00004 0.00001 -0.00041
Pb2 0.00003 -0.00030 0.00277
Pb3 0.00000 0.00004 -0.00038

N7 moved by 0.00000 -0.01500 -0.00003; energy -112022.803771
N1 0.00040 -0.00058 -0.00103
N2 0.00049 -0.00069 -0.00006
N3 -0.00003 -0.00003 -0.00012
N4 0.00003 0.00008 -0.00049
N5 -0.00032 -0.00046 -0.00001
N6 -1.15325 -1.26586 0.03056
N7 1.15326 1.26695 -0.02687
N8 -0.00037 -0.00059 0.00005
N9 -0.00002 -0.00007 -0.00020
N10 0.00001 0.00001 -0.00028
N11 -0.00057 0.00061 0.00005
N12 0.00044 0.00050 0.00000
Se1 0.00004 0.00008 -0.00018
Se2 -0.00003 0.00000 -0.00024
Se3 0.00012 -0.00028 -0.00030
Yb1 -0.00004 -0.00006 0.00035
Yb2 -0.00003 -0.00003 0.00032
Yb3 -0.00003 0.00006 0.00015
Yb4 -0.00006 0.00004 0.00009
Pb1 -0.00003 0.00002 0.00040
Pb2 -0.00007 0.00022 -0.00253
Pb3 0.00001 0.00004 0.00033

N7 moved by 0.00021 0.00132 0.01494; energy -112022.813082
N1 0.00076 0.00034 0.00158
N2 0.00044 -0.00063 -0.00006
N3 0.00006 -0.00003 0.00012
N4 0.00004 0.00007 -0.00001
N5 0.00023 0.00067 0.00047
N6 0.09641 0.10795 -0.00023
N7 -0.09762 -0.10873 -0.00454
N8 -0.00041 -0.00064 -0.00003
N9 0.00006 -0.00007 0.00024
N10 0.00002 0.00001 0.00021
N11 -0.00052 0.00055 0.00006
N12 0.00048 0.00057 -0.00012
Se1 0.00004 0.00008 0.00007
Se2 -0.00002 0.00000 0.00008
Se3 0.00028 0.00007 0.00027
Yb1 -0.00004 -0.00006 0.00001
Yb2 -0.00006 -0.00003 0.00001
Yb3 -0.00003 0.00007 -0.00024
Yb4 -0.00018 0.00010 0.00019
Pb1 -0.00004 0.00002 -0.00008
Pb2 0.00008 -0.00039 0.00210
Pb3 0.00001 0.00004 -0.00011

N7 moved by -0.00021 -0.00132 -0.01494; energy -112022.813107
N1 0.00032 -0.00168 -0.00156
N2 0.00046 -0.00065 -0.00005
N3 -0.00012 0.00000 -0.00034
N4 0.00004 0.00008 -0.00023
N5 -0.00101 0.00070 -0.00040
N6 -0.07764 -0.08676 0.00332
N7 0.07897 0.08752 0.00149
N8 -0.00035 -0.00055 0.00006
N9 -0.00010 -0.00007 0.00002
N10 0.00002 0.00001 -0.00001
N11 -0.00054 0.00057 0.00006
N12 0.00040 0.00045 0.00001
Se1 0.00004 0.00008 -0.00005
Se2 -0.00003 0.00001 -0.00003
Se3 -0.00032 -0.00015 -0.00030
Yb1 -0.00004 -0.00006 0.00017
Yb2 -0.00002 -0.00003 0.00020
Yb3 -0.00003 0.00007 -0.00008
Yb4 0.00007 0.00008 -0.00032
Pb1 -0.00003 0.00001 0.00010
Pb2 -0.00012 0.00031 -0.00213
Pb3 0.00001 0.00004 0.00010

N8 moved by 0.01500 0.00000 -0.00021; energy -112022.807564
N1 0.00020 -0.00039 0.00057
N2 0.00009 -0.00059 -0.00067
N3 -0.00003 -0.00001 -0.00007
N4 0.00004 0.00007 -0.00011
N5 0.00095 0.00038 -0.00003
N6 -0.00040 -0.00046 -0.00002
N7 0.00049 0.00048 -0.00005
N8 -0.75120 -1.08875 0.01105
N9 -0.00002 -0.00007 0.00015
N10 0.00002 0.00001 0.00012
N11 0.00083 0.00046 0.00026
N12 0.74926 1.08871 -0.01117
Se1 0.00003 0.00008 0.00003
Se2 -0.00003 0.00001 0.00004
Se3 -0.00002 -0.00004 -0.00001
Yb1 -0.00004 -0.00006 0.00009
Yb2 -0.00004 -0.00003 0.00008
Yb3 -0.00003 0.00007 -0.00017
Yb4 -0.00005 0.00009 -0.00007
Pb1 -0.00003 0.00002 -0.00001
Pb2 -0.00003 -0.00004 -0.00001
Pb3 0.00001 0.00004 0.00000

N8 moved by -0.01500 0.00000 0.00021; energy -112022.807626
N1 0.00087 -0.00101 -0.00062
N2 0.00083 -0.00072 0.00057
N3 -0.00003 -0.00001 -0.00011
N4 0.00004 0.00008 -0.00013
N5 -0.00175 0.00100 0.00003
N6 -0.00039 -0.00046 0.00007
N7 0.00046 0.00048 0.00001
N8 0.74032 1.02279 -0.01083
N9 -0.00002 -0.00007 0.00011
N10 0.00002 0.00001 0.00008
N11 -0.00189 0.00068 -0.00010
N12 -0.73826 -1.02292 0.01088
Se1 0.00004 0.00008 -0.00001
Se2 -0.00003 0.00001 0.00002
Se3 -0.00002 -0.00004 -0.00001
Yb1 -0.00005 -0.00006 0.00009
Yb2 -0.00004 -0.00003 0.00012
Yb3 -0.00003 0.00007 -0.00015
Yb4 -0.00005 0.00009 -0.00004
Pb1 -0.00003 0.00002 0.00003
Pb2 -0.00003 -0.00004 0.00004
Pb3 0.00001 0.00004 -0.00002

N8 moved by 0.00000 0.01500 0.00003; energy -112022.801628
N1 0.00025 0.00054 0.00004
N2 -0.00012 0.00050 -0.00015
N3 -0.00003 -0.00001 -0.00007
N4 0.00004 0.00008 -0.00011
N5 -0.00011 0.00042 0.00099
N6 -0.00040 -0.00046 -0.00004
N7 0.00047 0.00048 -0.00006
N8 -1.11250 -1.55923 0.01668
N9 -0.00002 -0.00007 0.00015
N10 0.00002 0.00001 0.00012
N11 0.00002 0.00047 -0.00096
N12 1.11257 1.55714 -0.01660
Se1 0.00004 0.00008 0.00005
Se2 -0.00003 0.00001 0.00004
Se3 -0.00002 -0.00004 -0.00001
Yb1 -0.00004 -0.00006 0.00009
Yb2 -0.00004 -0.00003 0.00008
Yb3 -0.00003 0.00007 -0.00017
Yb4 -0.00006 0.00009 -0.00007
Pb1 -0.00003 0.00002 -0.00001
Pb2 -0.00003 -0.00004 -0.00001
Pb3 0.00001 0.00004 0.00003

N8 moved by 0.00000 -0.01500 -0.00003; energy -112022.802178
N1 0.00085 -0.00194 -0.00008
N2 0.00106 -0.00180 0.00004
N3 -0.00003 -0.00001 -0.00012
N4 0.00004 0.00008 -0.00014
N5 -0.00073 0.00096 -0.00098
N6 -0.00039 -0.00047 0.00008
N7 0.00047 0.00048 0.00003
N8 1.00152 1.45148 -0.01491
N9 -0.00002 -0.00007 0.00011
N10 0.00002 0.00001 0.00009
N11 -0.00110 0.00066 0.00111
N12 -1.00150 -1.44951 0.01475
Se1 0.00004 0.00008 -0.00002
Se2 -0.00003 0.00001 0.00001
Se3 -0.00002 -0.00004 -0.00001
Yb1 -0.00004 -0.00006 0.00009
Yb2 -0.00004 -0.00003 0.00012
Yb3 -0.00003 0.00007 -0.00015
Yb4 -0.00005 0.00009 -0.00004
Pb1 -0.00003 0.00002 0.00003
Pb2 -0.00003 -0.00004 0.00004
Pb3 0.00001 0.00004 -0.00005

N8 moved by 0.00021 0.00132 0.01494; energy -112022.813089
N1 0.00108 -0.00064 0.00031
N2 -0.00021 -0.00052 0.00045
N3 -0.00003 -0.00001 -0.00010
N4 0.00004 0.00007 -0.00013
N5 -0.00035 0.00161 0.00163
N6 -0.00035 -0.00041 -0.00004
N7 0.00043 0.00044 -0.00006
N8 -0.08416 -0.11951 -0.00083
N9 -0.00002 -0.00007 0.00013
N10 0.00002 0.00001 0.00011
N11 -0.00030 -0.00051 0.00146
N12 0.08404 0.11937 -0.00283
Se1 0.00004 0.00008 -0.00003
Se2 -0.00003 0.00001 0.00002
Se3 -0.00002 -0.00004 -0.00002
Yb1 -0.00004 -0.00006 0.00009
Yb2 -0.00004 -0.00003 0.00010
Yb3 -0.00003 0.00007 -0.00016
Yb4 -0.00005 0.00009 -0.00006
Pb1 -0.00003 0.00002 0.00001
Pb2 -0.00003 -0.00004 0.00001
Pb3 0.00001 0.00005 -0.00007

N8 moved by -0.00021 -0.00132 -0.01494; energy -112022.813058
N1 -0.00004 -0.00076 -0.00038
N2 0.00110 -0.00076 -0.00052
N3 -0.00003 -0.00001 -0.00009
N4 0.00004 0.00008 -0.00012
N5 -0.00047 -0.00029 -0.00166
N6 -0.00044 -0.00052 0.00009
N7 0.00051 0.00052 0.00003
N8 0.10020 0.14256 0.00498
N9 -0.00002 -0.00007 0.00013
N10 0.00002 0.00001 0.00009
N11 -0.00077 0.00160 -0.00128
N12 -0.09991 -0.14250 -0.00139
Se1 0.00004 0.00008 0.00005
Se2 -0.00003 0.00001 0.00003
Se3 -0.00002 -0.00004 0.00000
Yb1 -0.00004 -0.00006 0.00009
Yb2 -0.00004 -0.00003 0.00010
Yb3 -0.00003 0.00007 -0.00016
Yb4 -0.00005 0.00009 -0.00006
Pb1 -0.00003 0.00002 0.00001
Pb2 -0.00003 -0.00004 0.00002
Pb3 0.00001 0.00003 0.00005

N9 moved by 0.01500 0.00000 -0.00021; energy -112022.812302
N1 0.00053 -0.00069 -0.00002
N2 0.00045 -0.00063 -0.00005
N3 0.01605 0.00003 -0.00038
N4 -0.00161 0.00007 -0.00004
N5 -0.00040 0.00068 0.00002
N6 -0.00039 -0.00045 -0.00005
N7 0.00046 0.00047 0.00006
N8 -0.00038 -0.00060 0.00002
N9 -0.11860 -0.00005 -0.00080
N10 -0.00052 0.00000 0.00013
N11 -0.00052 0.00055 0.00006
N12 0.00044 0.00051 -0.00005
Se1 0.00004 0.00008 0.00004
Se2 0.00931 0.00000 -0.00020
Se3 0.01215 -0.00003 -0.00014
Yb1 0.00028 -0.00003 0.00004
Yb2 0.02638 -0.00001 0.00003
Yb3 0.00067 0.00004 -0.00018
Yb4 0.04873 0.00003 0.00164
Pb1 0.00722 0.00002 -0.00012
Pb2 -0.00032 -0.00007 0.00002
Pb3 0.00002 0.00004 -0.00002

N9 moved by -0.01500 0.00000 0.00021; energy -112022.812301
N1 0.00054 -0.00069 -0.00002
N2 0.00045 -0.00064 -0.00006
N3 -0.01617 -0.00007 0.00004
N4 0.00169 0.00007 -0.00008
N5 -0.00041 0.00068 0.00002
N6 -0.00040 -0.00048 0.00009
N7 0.00049 0.00049 -0.00010
N8 -0.00038 -0.00060 0.00002
N9 0.11859 -0.00002 -0.00408
N10 0.00057 0.00000 0.00012
N11 -0.00053 0.00056 0.00006
N12 0.00044 0.00051 -0.00005
Se1 0.00004 0.00008 0.00004
Se2 -0.00936 0.00001 0.00006
Se3 -0.01221 -0.00007 0.00020
Yb1 -0.00037 -0.00002 0.00004
Yb2 -0.02640 0.00000 0.00076
Yb3 -0.00075 0.00004 -0.00017
Yb4 -0.04881 0.00007 0.00304
Pb1 -0.00729 0.00002 0.00007
Pb2 0.00028 0.00000 0.00002
Pb3 -0.00001 0.00004 -0.00003

N9 moved by 0.00000 0.01500 0.00003; energy -112022.812458
N1 0.00053 -0.00069 -0.00002
N2 0.00045 -0.00064 -0.00006
N3 0.00000 0.02668 0.00101
N4 0.00004 0.00137 -0.00003
N5 -0.00040 0.00068 0.00002
N6 -0.00039 -0.00048 0.00001
N7 0.00047 0.00048 -0.00001
N8 -0.00038 -0.00060 0.00002
N9 -0.00004 -0.09769 0.00050
N10 0.00002 0.00016 0.00010
N11 -0.00052 0.00056 0.00006
N12 0.00044 0.00051 -0.00005
Se1 0.00004 0.00018 0.00001
Se2 -0.00002 0.01346 -0.00008
Se3 -0.00004 0.00026 -0.00066
Yb1 -0.00004 0.00001 0.00003
Yb2 -0.00002 0.01694 0.00111
Yb3 -0.00003 0.00038 -0.00004
Yb4 -0.00007 0.02982 -0.00152
Pb1 -0.00003 0.00872 -0.00007
Pb2 -0.00003 -0.00013 -0.00030
Pb3 0.00001 -0.00001 -0.00003

N9 moved by 0.00000 -0.01500 -0.00003; energy -112022.812462
N1 0.00053 -0.00069 -0.00002
N2 0.00045 -0.00064 -0.00005
N3 -0.00005 -0.02672 -0.00030
N4 0.00004 -0.00124 -0.00007
N5 -0.00040 0.00068 0.00002
N6 -0.00040 -0.00045 0.00003
N7 0.00047 0.00049 -0.00002
N8 -0.00038 -0.00060 0.00002
N9 -0.00001 0.09708 -0.00030
N10 0.00002 -0.00015 0.00009
N11 -0.00053 0.00056 0.00006
N12 0.00044 0.00051 -0.00005
Se1 0.00004 -0.00002 0.00003
Se2 -0.00004 -0.01346 -0.00028
Se3 0.00000 -0.00032 0.00041
Yb1 -0.00005 -0.00012 0.00006
Yb2 -0.00005 -0.01654 -0.00070
Yb3 -0.00003 -0.00024 -0.00013
Yb4 -0.00005 -0.02962 0.00097
Pb1 -0.00003 -0.00868 0.00016
Pb2 -0.00003 0.00004 0.00008
Pb3 0.00001 0.00009 -0.00001

N9 moved by 0.00021 0.00132 0.01494; energy -112022.811980
N1 0.00054 -0.00070 -0.00003
N2 0.00003 -0.00014 0.00002
N3 -0.00036 0.00314 -0.02452
N4 0.00009 0.00014 0.00458
N5 -0.00041 0.00069 0.00001
N6 -0.00082 -0.00081 0.00010
N7 0.00091 0.00082 0.00006
N8 -0.00036 -0.00058 0.00001
N9 -0.00223 -0.00786 -0.16112
N10 0.00004 0.00001 0.00182
N11 -0.00010 0.00006 0.00015
N12 0.00042 0.00049 -0.00006
Se1 0.00006 0.00012 0.00201
Se2 -0.00014 0.00157 -0.00847
Se3 0.00017 -0.00043 0.01431
Yb1 -0.00006 -0.00009 -0.00129
Yb2 0.00081 0.00040 0.06219
Yb3 0.00000 0.00025 0.00237
Yb4 0.00107 0.00196 0.08310
Pb1 0.00034 0.00051 0.02592
Pb2 -0.00001 0.00040 0.00149
Pb3 -0.00003 0.00000 -0.00262

N9 moved by -0.00021 -0.00132 -0.01494; energy -112022.811968
N1 0.00053 -0.00068 -0.00001
N2 0.00088 -0.00115 -0.00013
N3 0.00030 -0.00309 0.02420
N4 -0.00001 0.00002 -0.00503
N5 -0.00040 0.00067 0.00003
N6 0.00003 -0.00012 -0.00006
N7 0.00004 0.00014 -0.00009
N8 -0.00040 -0.00062 0.00002
N9 0.00221 0.00777 0.16310
N10 0.00000 0.00000 -0.00166
N11 -0.00096 0.00107 -0.00003
N12 0.00046 0.00053 -0.00005
Se1 0.00001 0.00004 -0.00200
Se2 0.00009 -0.00161 0.00881
Se3 -0.00021 0.00034 -0.01425
Yb1 -0.00003 -0.00003 0.00159
Yb2 -0.00090 -0.00048 -0.06240
Yb3 -0.00007 -0.00011 -0.00268
Yb4 -0.00116 -0.00186 -0.08175
Pb1 -0.00045 -0.00046 -0.02884
Pb2 -0.00004 -0.00048 -0.00138
Pb3 0.00004 0.00007 0.00262

N10 moved by 0.01500 0.00000 -0.00021; energy -112022.812104
N1 0.00053 -0.00069 -0.00002
N2 0.00046 -0.00065 -0.00012
N3 -0.00065 -0.00002 -0.00005
N4 0.02374 0.00012 -0.00056
N5 -0.00041 0.00068 0.00002
N6 -0.00040 -0.00047 0.00002
N7 0.00048 0.00048 -0.00002
N8 -0.00038 -0.00060 0.00002
N9 -0.00054 -0.00007 0.00013
N10 -0.14499 -0.00002 -0.00081
N11 -0.00052 0.00056 0.00013
N12 0.00044 0.00051 -0.00005
Se1 0.00887 0.00008 -0.00015
Se2 -0.00454 -0.00001 0.00019
Se3 -0.00007 -0.00004 0.00002
Yb1 0.02367 0.00002 0.00009
Yb2 0.00098 -0.00001 0.00004
Yb3 0.08627 -0.00002 0.00127
Yb4 0.00004 0.00007 -0.00006
Pb1 -0.00053 0.00003 0.00005
Pb2 0.00000 -0.00004 0.00000
Pb3 0.00754 0.00005 -0.00011

N10 moved by -0.01500 0.00000 0.00021; energy -112022.812097
N1 0.00053 -0.00069 -0.00002
N2 0.00044 -0.00063 0.00001
N3 0.00053 -0.00002 -0.00006
N4 -0.02360 0.00007 0.00008
N5 -0.00041 0.00068 0.00002
N6 -0.00040 -0.00047 0.00002
N7 0.00048 0.00048 -0.00002
N8 -0.00038 -0.00060 0.00002
N9 0.00054 -0.00007 0.00011
N10 0.14582 0.00004 -0.00483
N11 -0.00053 0.00056 -0.00001
N12 0.00044 0.00051 -0.00005
Se1 -0.00880 0.00004 0.00010
Se2 0.00455 0.00000 0.00006
Se3 0.00002 -0.00004 0.00001
Yb1 -0.02377 -0.00004 0.00074
Yb2 -0.00101 -0.00001 0.00006
Yb3 -0.08703 0.00005 0.00369
Yb4 -0.00018 0.00007 -0.00007
Pb1 0.00050 0.00001 0.00005
Pb2 -0.00005 -0.00004 -0.00001
Pb3 -0.00772 0.00004 0.00010

N10 moved by 0.00000 0.01500 0.00003; energy -112022.812270
N1 0.00053 -0.00069 -0.00002
N2 0.00043 -0.00061 -0.00006
N3 -0.00003 -0.00003 -0.00007
N4 -0.00003 0.03324 0.00005
N5 -0.00040 0.00068 0.00002
N6 -0.00040 -0.00046 0.00002
N7 0.00048 0.00048 -0.00002
N8 -0.00038 -0.00060 0.00002
N9 -0.00002 0.00008 0.00016
N10 0.00000 -0.12271 0.00073
N11 -0.00053 0.00057 0.00008
N12 0.00044 0.00051 -0.00005
Se1 0.00001 0.01490 -0.00099
Se2 -0.00002 0.00074 0.00005
Se3 -0.00002 -0.00003 0.00000
Yb1 0.00005 0.03265 0.00004
Yb2 -0.00004 0.00008 0.00011
Yb3 -0.00005 0.02990 -0.00087
Yb4 -0.00005 0.00003 -0.00008
Pb1 -0.00004 0.00017 -0.00012
Pb2 -0.00003 -0.00004 0.00000
Pb3 0.00006 0.01111 0.00100

N10 moved by 0.00000 -0.01500 -0.00003; energy -112022.812270
N1 0.00053 -0.00069 -0.00002
N2 0.00046 -0.00066 -0.00006
N3 -0.00003 0.00000 -0.00012
N4 0.00012 -0.03309 0.00042
N5 -0.00041 0.00068 0.00002
N6 -0.00039 -0.00046 0.00002
N7 0.00047 0.00048 -0.00002
N8 -0.00038 -0.00060 0.00001
N9 -0.00002 -0.00022 0.00017
N10 0.00005 0.12266 -0.00003
N11 -0.00052 0.00054 0.00004
N12 0.00044 0.00051 -0.00005
Se1 0.00006 -0.01476 0.00072
Se2 -0.00003 -0.00073 -0.00013
Se3 -0.00002 -0.00005 -0.00001
Yb1 -0.00015 -0.03273 -0.00018
Yb2 -0.00004 -0.00014 0.00010
Yb3 -0.00003 -0.02975 -0.00005
Yb4 -0.00006 0.00015 -0.00005
Pb1 -0.00003 -0.00014 0.00002
Pb2 -0.00003 -0.00003 0.00002
Pb3 -0.00004 -0.01104 -0.00081

N10 moved by 0.00021 0.00132 0.01494; energy -112022.811935
N1 0.00054 -0.00070 -0.00003
N2 0.00103 -0.00066 -0.00006
N3 0.00001 -0.00002 0.00321
N4 -0.00027 0.00258 -0.02335
N5 -0.00041 0.00069 0.00001
N6 -0.00072 -0.00085 0.00007
N7 0.00081 0.00087 0.00005
N8 -0.00036 -0.00059 0.00002
N9 0.00001 -0.00005 0.00185
N10 -0.00225 -0.01002 -0.16682
N11 -0.00113 0.00057 0.00017
N12 0.00042 0.00049 -0.00005
Se1 -0.00008 -0.00017 -0.00889
Se2 0.00001 0.00004 0.00286
Se3 0.00000 -0.00004 0.00148
Yb1 0.00083 0.00317 0.06364
Yb2 -0.00007 0.00000 -0.00284
Yb3 0.00119 0.00260 0.09087
Yb4 -0.00009 0.00008 -0.00225
Pb1 -0.00006 -0.00005 -0.00167
Pb2 -0.00006 -0.00003 -0.00254
Pb3 0.00064 0.00203 0.04424

N10 moved by -0.00021 -0.00132 -0.01494; energy -112022.811918
N1 0.00052 -0.00068 -0.00002
N2 -0.00013 -0.00063 -0.00006
N3 -0.00007 -0.00001 -0.00342
N4 0.00034 -0.00236 0.02286
N5 -0.00039 0.00067 0.00002
N6 -0.00006 -0.00007 -0.00003
N7 0.00013 0.00009 -0.00009
N8 -0.00040 -0.00062 0.00001
N9 -0.00004 -0.00009 -0.00164
N10 0.00233 0.01010 0.16979
N11 0.00008 0.00056 -0.00006
N12 0.00046 0.00053 -0.00006
Se1 0.00016 0.00029 0.00919
Se2 -0.00006 -0.00002 -0.00288
Se3 -0.00003 -0.00004 -0.00151
Yb1 -0.00092 -0.00332 -0.06360
Yb2 0.00000 -0.00005 0.00303
Yb3 -0.00123 -0.00259 -0.08966
Yb4 -0.00003 0.00009 0.00216
Pb1 -0.00001 0.00009 0.00173
Pb2 0.00001 -0.00004 0.00260
Pb3 -0.00068 -0.00191 -0.04837

N11 moved by 0.01500 0.00000 -0.00021; energy -112022.805388
N1 0.00054 -0.00069 -0.00006
N2 1.04434 -1.15000 -0.03776
N3 -0.00002 -0.00001 0.00029
N4 0.00002 0.00007 0.00023
N5 -0.00041 0.00068 -0.00003
N6 -0.00043 -0.00051 0.00003
N7 0.00051 0.00052 -0.00001
N8 0.00098 -0.00004 0.00015
N9 -0.00002 -0.00007 0.00054
N10 0.00001 0.00001 -0.00050
N11 -1.04614 1.14980 0.03358
N12 0.00006 -0.00009 0.00052
Se1 0.00018 0.00016 0.00105
Se2 -0.00002 0.00000 0.00022
Se3 -0.00001 -0.00004 0.00017
Yb1 -0.00002 -0.00005 -0.00006
Yb2 -0.00004 -0.00003 -0.00020
Yb3 -0.00002 0.00007 -0.00034
Yb4 -0.00006 0.00009 -0.00033
Pb1 -0.00004 0.00002 -0.00034
Pb2 -0.00003 -0.00004 -0.00029
Pb3 0.00056 0.00012 0.00316

N11 moved by -0.01500 0.00000 0.00021; energy -112022.805610
N1 0.00052 -0.00069 0.00002
N2 -1.00231 1.05936 0.03543
N3 -0.00003 -0.00001 -0.00051
N4 0.00006 0.00008 -0.00049
N5 -0.00040 0.00067 0.00007
N6 -0.00036 -0.00041 0.00002
N7 0.00043 0.00043 -0.00003
N8 -0.00174 -0.00119 -0.00014
N9 -0.00003 -0.00007 -0.00032
N10 0.00003 0.00001 0.00072
N11 1.00389 -1.05932 -0.03108
N12 0.00082 0.00113 -0.00063
Se1 -0.00011 0.00002 -0.00100
Se2 -0.00003 0.00001 -0.00019
Se3 -0.00002 -0.00004 -0.00021
Yb1 -0.00006 -0.00007 0.00023
Yb2 -0.00004 -0.00003 0.00043
Yb3 -0.00004 0.00007 0.00004
Yb4 -0.00005 0.00009 0.00025
Pb1 -0.00003 0.00001 0.00039
Pb2 -0.00002 -0.00004 0.00035
Pb3 -0.00054 -0.00004 -0.00334

N11 moved by 0.00000 0.01500 0.00003; energy -112022.804366
N1 0.00054 -0.00069 0.00002
N2 -1.05400 1.16523 0.03786
N3 -0.00004 -0.00001 -0.00059
N4 0.00003 0.00007 -0.00046
N5 -0.00040 0.00068 0.00007
N6 -0.00035 -0.00041 0.00002
N7 0.00043 0.00042 -0.00003
N8 -0.00052 -0.00070 -0.00104
N9 -0.00003 -0.00007 -0.00039
N10 0.00002 0.00003 0.00013
N11 1.05390 -1.16653 -0.03403
N12 0.00053 0.00166 -0.00008
Se1 0.00015 0.00045 -0.00031
Se2 -0.00003 0.00001 -0.00024
Se3 -0.00002 -0.00004 -0.00025
Yb1 -0.00004 0.00002 0.00021
Yb2 -0.00004 -0.00003 0.00050
Yb3 -0.00003 0.00006 0.00007
Yb4 -0.00005 0.00009 0.00030
Pb1 -0.00003 0.00001 0.00046
Pb2 -0.00002 -0.00004 0.00042
Pb3 -0.00005 -0.00024 -0.00263

N11 moved by 0.00000 -0.01500 -0.00003; energy -112022.804029
N1 0.00053 -0.00068 -0.00006
N2 1.15502 -1.23055 -0.04124
N3 -0.00002 -0.00001 0.00037
N4 0.00004 0.00008 0.00018
N5 -0.00040 0.00067 -0.00003
N6 -0.00044 -0.00051 0.00003
N7 0.00052 0.00053 -0.00001
N8 -0.00027 -0.00052 0.00105
N9 -0.00001 -0.00007 0.00061
N10 0.00002 -0.00001 0.00012
N11 -1.15506 1.23170 0.03766
N12 0.00038 -0.00062 -0.00004
Se1 -0.00009 -0.00028 0.00028
Se2 -0.00002 0.00000 0.00028
Se3 -0.00001 -0.00004 0.00021
Yb1 -0.00004 -0.00014 -0.00001
Yb2 -0.00005 -0.00003 -0.00026
Yb3 -0.00004 0.00008 -0.00038
Yb4 -0.00006 0.00009 -0.00039
Pb1 -0.00004 0.00002 -0.00041
Pb2 -0.00003 -0.00004 -0.00036
Pb3 0.00006 0.00031 0.00239

N11 moved by 0.00021 0.00132 0.01494; energy -112022.813039
N1 0.00050 -0.00064 -0.00006
N2 -0.12540 0.13619 0.00726
N3 -0.00003 -0.00001 -0.00005
N4 0.00015 0.00008 -0.00004
N5 -0.00036 0.00062 -0.00003
N6 -0.00040 -0.00047 0.00002
N7 0.00048 0.00048 -0.00002
N8 -0.00019 -0.00162 0.00136
N9 -0.00002 -0.00007 0.00018
N10 0.00009 0.00003 0.00022
N11 0.12394 -0.13585 -0.01133
N12 0.00107 0.00074 0.00037
Se1 0.00049 0.00014 0.00042
Se2 -0.00003 0.00000 0.00005
Se3 -0.00002 -0.00004 0.00001
Yb1 -0.00021 -0.00005 0.00037
Yb2 -0.00004 -0.00003 0.00006
Yb3 -0.00005 0.00006 -0.00017
Yb4 -0.00006 0.00009 -0.00009
Pb1 -0.00003 0.00002 -0.00004
Pb2 -0.00003 -0.00004 -0.00003
Pb3 0.00010 0.00034 0.00153

N11 moved by -0.00021 -0.00132 -0.01494; energy -112022.813071
N1 0.00056 -0.00073 0.00001
N2 0.10720 -0.11623 -0.00197
N3 -0.00003 -0.00001 -0.00015
N4 -0.00007 0.00007 -0.00021
N5 -0.00045 0.00074 0.00007
N6 -0.00039 -0.00046 0.00003
N7 0.00047 0.00048 -0.00001
N8 -0.00060 0.00045 -0.00138
N9 -0.00002 -0.00007 0.00008
N10 -0.00005 -0.00001 0.00001
N11 -0.10587 0.11571 0.00604
N12 -0.00020 0.00029 -0.00051
Se1 -0.00040 0.00002 -0.00037
Se2 -0.00003 0.00001 0.00000
Se3 -0.00002 -0.00004 -0.00003
Yb1 0.00011 -0.00007 -0.00018
Yb2 -0.00004 -0.00003 0.00014
Yb3 -0.00002 0.00008 -0.00015
Yb4 -0.00005 0.00009 -0.00002
Pb1 -0.00003 0.00002 0.00006
Pb2 -0.00003 -0.00004 0.00006
Pb3 -0.00009 -0.00027 -0.00151

N12 moved by 0.01500 0.00000 -0.00021; energy -112022.807627
N1 0.00188 -0.00100 -0.00006
N2 0.00184 -0.00075 -0.00027
N3 -0.00003 -0.00001 -0.00011
N4 0.00004 0.00008 -0.00013
N5 -0.00075 0.00100 -0.00058
N6 -0.00038 -0.00047 0.00005
N7 0.00047 0.00048 0.00003
N8 0.73832 1.02281 -0.01096
N9 -0.00002 -0.00007 0.00011
N10 0.00002 0.00001 0.00008
N11 -0.00091 0.00065 0.00070
N12 -0.74028 -1.02290 0.01109
Se1 0.00003 0.00008 -0.00001
Se2 -0.00003 0.00001 0.00002
Se3 -0.00002 -0.00004 -0.00001
Yb1 -0.00004 -0.00006 0.00009
Yb2 -0.00004 -0.00003 0.00012
Yb3 -0.00003 0.00007 -0.00015
Yb4 -0.00005 0.00009 -0.00005
Pb1 -0.00003 0.00002 0.00002
Pb2 -0.00003 -0.00004 0.00004
Pb3 0.00001 0.00004 -0.00002

N12 moved by -0.01500 0.00000 0.00021; energy -112022.807563
N1 -0.00082 -0.00039 -0.00002
N2 -0.00093 -0.00055 0.00019
N3 -0.00003 -0.00001 -0.00008
N4 0.00004 0.00007 -0.00011
N5 -0.00006 0.00039 0.00061
N6 -0.00041 -0.00046 -0.00001
N7 0.00048 0.00048 -0.00006
N8 -0.74920 -1.08878 0.01118
N9 -0.00002 -0.00007 0.00015
N10 0.00002 0.00001 0.00012
N11 -0.00016 0.00050 -0.00057
N12 0.75126 1.08865 -0.01139
Se1 0.00004 0.00008 0.00003
Se2 -0.00003 0.00001 0.00004
Se3 -0.00002 -0.00004 -0.00001
Yb1 -0.00004 -0.00006 0.00009
Yb2 -0.00004 -0.00003 0.00009
Yb3 -0.00003 0.00007 -0.00017
Yb4 -0.00005 0.00009 -0.00007
Pb1 -0.00003 0.00002 -0.00001
Pb2 -0.00003 -0.00004 -0.00001
Pb3 0.00001 0.00003 0.00000

N12 moved by 0.00000 0.01500 0.00003; energy -112022.802177
N1 0.00083 -0.00096 -0.00103
N2 0.00104 -0.00072 0.00096
N3 -0.00003 -0.00001 -0.00012
N4 0.00004 0.00008 -0.00014
N5 -0.00071 0.00193 -0.00003
N6 -0.00039 -0.00047 0.00007
N7 0.00047 0.00048 0.00004
N8 1.00158 1.44942 -0.01484
N9 -0.00002 -0.00007 0.00010
N10 0.00002 0.00001 0.00009
N11 -0.00115 0.00171 0.00019
N12 -1.00148 -1.45154 0.01467
Se1 0.00004 0.00008 -0.00002
Se2 -0.00003 0.00001 0.00001
Se3 -0.00002 -0.00004 -0.00001
Yb1 -0.00004 -0.00006 0.00009
Yb2 -0.00004 -0.00003 0.00012
Yb3 -0.00003 0.00007 -0.00015
Yb4 -0.00005 0.00009 -0.00004
Pb1 -0.00003 0.00002 0.00003
Pb2 -0.00003 -0.00004 0.00005
Pb3 0.00001 0.00005 -0.00005

N12 moved by 0.00000 -0.01500 -0.00003; energy -112022.801629
N1 0.00026 -0.00043 0.00096
N2 -0.00011 -0.00057 -0.00105
N3 -0.00003 -0.00001 -0.00007
N4 0.00004 0.00007 -0.00010
N5 -0.00012 -0.00055 0.00007
N6 -0.00040 -0.00046 -0.00002
N7 0.00048 0.00047 -0.00008
N8 -1.11253 -1.55723 0.01661
N9 -0.00002 -0.00007 0.00015
N10 0.00002 0.00001 0.00012
N11 0.00006 -0.00057 -0.00008
N12 1.11255 1.55921 -0.01653
Se1 0.00004 0.00008 0.00005
Se2 -0.00003 0.00001 0.00004
Se3 -0.00002 -0.00004 -0.00001
Yb1 -0.00004 -0.00006 0.00009
Yb2 -0.00004 -0.00003 0.00008
Yb3 -0.00003 0.00007 -0.00017
Yb4 -0.00006 0.00009 -0.00008
Pb1 -0.00003 0.00002 -0.00001
Pb2 -0.00003 -0.00004 -0.00002
Pb3 0.00001 0.00003 0.00002

N12 moved by 0.00021 0.00132 0.01494; energy -112022.813057
N1 0.00058 -0.00168 0.00141
N2 0.00039 0.00042 0.00156
N3 -0.00003 -0.00001 -0.00010
N4 0.00004 0.00008 -0.00013
N5 -0.00101 0.00085 0.00037
N6 -0.00036 -0.00043 -0.00002
N7 0.00042 0.00043 -0.00007
N8 0.10001 0.14246 0.00135
N9 -0.00002 -0.00007 0.00012
N10 0.00002 0.00001 0.00011
N11 0.00000 0.00065 0.00054
N12 -0.09984 -0.14285 -0.00506
Se1 0.00004 0.00008 -0.00003
Se2 -0.00003 0.00001 0.00002
Se3 -0.00002 -0.00004 -0.00002
Yb1 -0.00004 -0.00006 0.00009
Yb2 -0.00004 -0.00003 0.00011
Yb3 -0.00003 0.00007 -0.00016
Yb4 -0.00005 0.00009 -0.00005
Pb1 -0.00003 0.00002 0.00002
Pb2 -0.00003 -0.00004 0.00001
Pb3 0.00001 0.00003 -0.00007

N12 moved by -0.00021 -0.00132 -0.01494; energy -112022.813089
N1 0.00050 0.00033 -0.00151
N2 0.00052 -0.00166 -0.00160
N3 -0.00003 -0.00001 -0.00009
N4 0.00004 0.00008 -0.00011
N5 0.00022 0.00052 -0.00036
N6 -0.00043 -0.00050 0.00006
N7 0.00053 0.00053 0.00003
N8 -0.08403 -0.11951 0.00280
N9 -0.00002 -0.00007 0.00014
N10 0.00002 0.00001 0.00010
N11 -0.00104 0.00049 -0.00038
N12 0.08393 0.11962 0.00081
Se1 0.00004 0.00008 0.00006
Se2 -0.00003 0.00001 0.00003
Se3 -0.00002 -0.00004 0.00000
Yb1 -0.00004 -0.00006 0.00009
Yb2 -0.00004 -0.00003 0.00010
Yb3 -0.00003 0.00007 -0.00016
Yb4 -0.00005 0.00009 -0.00006
Pb1 -0.00003 0.00002 0.00000
Pb2 -0.00003 -0.00004 0.00002
Pb3 0.00001 0.00005 0.00005

Se1 moved by 0.01500 0.00000 -0.00021; energy -112022.812940
N1 0.00053 -0.00069 -0.00002
N2 0.00065 -0.00061 -0.00049
N3 -0.00004 -0.00001 -0.00009
N4 0.01275 0.00009 -0.00037
N5 -0.00040 0.00068 0.00002
N6 -0.00039 -0.00046 0.00002
N7 0.00047 0.00048 -0.00002
N8 -0.00038 -0.00060 0.00002
N9 -0.00001 -0.00007 0.00013
N10 0.00885 -0.00001 0.00012
N11 -0.00038 0.00068 0.00049
N12 0.00044 0.00051 -0.00005
Se1 -0.03334 0.00003 -0.00013
Se2 -0.00011 0.00001 0.00003
Se3 -0.00002 -0.00004 -0.00001
Yb1 -0.00090 -0.00005 0.00070
Yb2 -0.00002 -0.00003 0.00010
Yb3 -0.00172 0.00007 -0.00009
Yb4 -0.00005 0.00009 -0.00006
Pb1 0.00009 0.00002 0.00001
Pb2 -0.00002 -0.00004 0.00002
Pb3 0.01398 -0.00006 -0.00029

Se1 moved by -0.01500 0.00000 0.00021; energy -112022.812939
N1 0.00053 -0.00069 -0.00002
N2 0.00023 -0.00065 0.00038
N3 -0.00002 -0.00001 -0.00009
N4 -0.01268 0.00007 -0.00001
N5 -0.00040 0.00068 0.00002
N6 -0.00039 -0.00046 0.00002
N7 0.00047 0.00048 -0.00002
N8 -0.00038 -0.00060 0.00002
N9 -0.00003 -0.00007 0.00013
N10 -0.00881 0.00002 0.00034
N11 -0.00065 0.00043 -0.00037
N12 0.00044 0.00051 -0.00005
Se1 0.03340 0.00033 -0.00103
Se2 0.00005 0.00000 0.00003
Se3 -0.00001 -0.00004 -0.00001
Yb1 0.00083 -0.00005 0.00069
Yb2 -0.00006 -0.00003 0.00009
Yb3 0.00165 0.00007 -0.00015
Yb4 -0.00006 0.00009 -0.00006
Pb1 -0.00016 0.00002 0.00000
Pb2 -0.00003 -0.00004 0.00001
Pb3 -0.01396 -0.00009 0.00008

Se1 moved by 0.00000 0.01500 0.00003; energy -112022.813112
N1 0.00053 -0.00069 -0.00002
N2 0.00044 -0.00023 -0.00022
N3 -0.00003 -0.00001 -0.00010
N4 0.00002 0.00052 0.00022
N5 -0.00040 0.00068 0.00002
N6 -0.00040 -0.00046 0.00002
N7 0.00047 0.00048 -0.00002
N8 -0.00038 -0.00060 0.00001
N9 -0.00002 0.00003 0.00015
N10 0.00003 0.01487 -0.00098
N11 -0.00045 0.00093 0.00008
N12 0.00044 0.00051 -0.00005
Se1 -0.00011 -0.01048 0.00060
Se2 -0.00003 -0.00028 -0.00002
Se3 -0.00002 -0.00005 -0.00001
Yb1 0.00001 0.00336 0.00034
Yb2 -0.00004 -0.00004 0.00011
Yb3 -0.00004 -0.00259 -0.00021
Yb4 -0.00005 0.00010 -0.00006
Pb1 -0.00003 -0.00011 -0.00001
Pb2 -0.00003 -0.00004 0.00002
Pb3 0.00004 -0.00591 0.00012

Se1 moved by 0.00000 -0.01500 -0.00003; energy -112022.813106
N1 0.00053 -0.00069 -0.00002
N2 0.00044 -0.00103 0.00010
N3 -0.00003 -0.00001 -0.00009
N4 0.00005 -0.00036 -0.00073
N5 -0.00040 0.00068 0.00002
N6 -0.00039 -0.00046 0.00002
N7 0.00047 0.00048 -0.00002
N8 -0.00038 -0.00060 0.00002
N9 -0.00002 -0.00017 0.00008
N10 0.00002 -0.01479 0.00212
N11 -0.00059 0.00019 0.00003
N12 0.00044 0.00051 -0.00006
Se1 0.00018 0.01122 -0.00109
Se2 -0.00003 0.00029 0.00010
Se3 -0.00002 -0.00003 -0.00001
Yb1 -0.00010 -0.00347 -0.00023
Yb2 -0.00004 -0.00002 0.00009
Yb3 -0.00003 0.00271 -0.00028
Yb4 -0.00005 0.00008 -0.00006
Pb1 -0.00003 0.00014 0.00005
Pb2 -0.00003 -0.00004 0.00002
Pb3 -0.00003 0.00534 -0.00008

Se1 moved by 0.00021 0.00132 0.01494; energy -112022.812712
N1 0.00053 -0.00069 -0.00003
N2 -0.00053 -0.00038 0.00046
N3 -0.00003 -0.00001 0.00143
N4 0.00022 0.00043 0.01353
N5 -0.00040 0.00068 0.00001
N6 -0.00056 -0.00066 0.00005
N7 0.00064 0.00068 0.00002
N8 -0.00036 -0.00057 -0.00003
N9 0.00002 -0.00007 0.00213
N10 -0.00010 0.00049 -0.00886
N11 0.00050 0.00030 0.00046
N12 0.00042 0.00047 -0.00010
Se1 -0.00087 0.00001 -0.06440
Se2 -0.00002 -0.00001 0.00030
Se3 -0.00001 -0.00004 0.00077
Yb1 0.00051 0.00020 0.04104
Yb2 -0.00005 -0.00001 -0.00112
Yb3 0.00000 -0.00015 0.00198
Yb4 -0.00008 0.00006 -0.00124
Pb1 -0.00006 0.00007 -0.00189
Pb2 -0.00004 -0.00003 -0.00124
Pb3 0.00023 -0.00081 0.01671

Se1 moved by -0.00021 -0.00132 -0.01494; energy -112022.812720
N1 0.00054 -0.00070 -0.00001
N2 0.00146 -0.00090 -0.00061
N3 -0.00005 -0.00002 -0.00161
N4 -0.00014 -0.00030 -0.01348
N5 -0.00041 0.00068 0.00002
N6 -0.00023 -0.00026 -0.00001
N7 0.00030 0.00028 -0.00006
N8 -0.00040 -0.00064 0.00006
N9 -0.00005 -0.00006 -0.00189
N10 0.00015 -0.00042 0.00931
N11 -0.00158 0.00082 -0.00038
N12 0.00046 0.00055 -0.00001
Se1 0.00092 -0.00002 0.06266
Se2 -0.00003 0.00002 -0.00025
Se3 -0.00003 -0.00004 -0.00078
Yb1 -0.00058 -0.00020 -0.03944
Yb2 -0.00002 -0.00002 0.00128
Yb3 -0.00006 0.00023 -0.00236
Yb4 -0.00004 0.00009 0.00114
Pb1 -0.00001 -0.00004 0.00192
Pb2 -0.00001 -0.00004 0.00128
Pb3 -0.00022 0.00096 -0.01680

Se2 moved by 0.01500 0.00000 -0.00021; energy -112022.812886
N1 0.00053 -0.00069 -0.00002
N2 0.00045 -0.00064 -0.00006
N3 0.01067 -0.00001 -0.00029
N4 0.00198 0.00007 -0.00015
N5 -0.00040 0.00068 0.00002
N6 -0.00040 -0.00046 0.00002
N7 0.00047 0.00048 -0.00001
N8 -0.00038 -0.00060 0.00002
N9 0.00932 -0.00007 0.00009
N10 -0.00456 0.00001 0.00014
N11 -0.00053 0.00056 0.00006
N12 0.00044 0.00051 -0.00005
Se1 -0.00004 0.00008 0.00002
Se2 -0.04050 0.00000 -0.00015
Se3 0.00042 -0.00004 -0.00001
Yb1 0.00046 -0.00006 0.00007
Yb2 0.00457 -0.00004 0.00068
Yb3 0.00657 0.00006 -0.00010
Yb4 -0.00163 0.00009 -0.00001
Pb1 0.01286 0.00003 -0.00025
Pb2 -0.00040 -0.00004 0.00001
Pb3 0.00006 0.00004 -0.00002

Se2 moved by -0.01500 0.00000 0.00021; energy -112022.812887
N1 0.00053 -0.00069 -0.00002
N2 0.00045 -0.00064 -0.00005
N3 -0.01073 -0.00002 0.00000
N4 -0.00190 0.00008 -0.00009
N5 -0.00040 0.00068 0.00002
N6 -0.00039 -0.00046 0.00003
N7 0.00048 0.00048 -0.00002
N8 -0.00038 -0.00060 0.00002
N9 -0.00936 -0.00008 0.00035
N10 0.00459 0.00001 0.00002
N11 -0.00053 0.00056 0.00006
N12 0.00044 0.00051 -0.00005
Se1 0.00012 0.00008 0.00002
Se2 0.04043 -0.00001 -0.00125
Se3 -0.00046 -0.00004 0.00000
Yb1 -0.00055 -0.00006 0.00009
Yb2 -0.00464 -0.00003 0.00085
Yb3 -0.00663 0.00007 0.00003
Yb4 0.00152 0.00010 -0.00005
Pb1 -0.01293 0.00004 0.00007
Pb2 0.00035 -0.00003 0.00000
Pb3 -0.00004 0.00004 -0.00002

Se2 moved by 0.00000 0.01500 0.00003; energy -112022.812907
N1 0.00053 -0.00069 -0.00002
N2 0.00045 -0.00064 -0.00005
N3 -0.00003 0.00078 -0.00019
N4 0.00003 0.00494 -0.00016
N5 -0.00040 0.00068 0.00002
N6 -0.00039 -0.00046 0.00003
N7 0.00047 0.00048 -0.00002
N8 -0.00038 -0.00060 0.00002
N9 -0.00002 0.01338 0.00079
N10 0.00002 0.00074 0.00009
N11 -0.00053 0.00056 0.00006
N12 0.00044 0.00051 -0.00005
Se1 0.00004 -0.00021 0.00001
Se2 -0.00002 -0.03783 0.00045
Se3 -0.00001 0.00067 0.00000
Yb1 -0.00004 0.00016 0.00006
Yb2 -0.00004 -0.00168 -0.00026
Yb3 -0.00004 -0.00313 -0.00015
Yb4 -0.00006 -0.00129 -0.00040
Pb1 -0.00003 0.02406 -0.00026
Pb2 -0.00003 -0.00053 0.00005
Pb3 0.00001 0.00006 -0.00001

Se2 moved by 0.00000 -0.01500 -0.00003; energy -112022.812907
N1 0.00053 -0.00069 -0.00002
N2 0.00045 -0.00064 -0.00006
N3 -0.00003 -0.00080 -0.00013
N4 0.00005 -0.00480 -0.00020
N5 -0.00040 0.00068 0.00002
N6 -0.00039 -0.00046 0.00002
N7 0.00047 0.00047 -0.00001
N8 -0.00038 -0.00060 0.00002
N9 -0.00002 -0.01354 0.00000
N10 0.00002 -0.00073 0.00015
N11 -0.00053 0.00056 0.00006
N12 0.00044 0.00051 -0.00005
Se1 0.00004 0.00036 -0.00001
Se2 -0.00004 0.03780 -0.00046
Se3 -0.00002 -0.00076 0.00000
Yb1 -0.00005 -0.00028 0.00011
Yb2 -0.00004 0.00162 0.00046
Yb3 -0.00003 0.00326 -0.00018
Yb4 -0.00005 0.00147 0.00027
Pb1 -0.00004 -0.02396 0.00002
Pb2 -0.00003 0.00046 0.00002
Pb3 0.00001 0.00001 -0.00002

Se2 moved by 0.00021 0.00132 0.01494; energy -112022.812285
N1 0.00054 -0.00070 -0.00002
N2 0.00025 -0.00038 -0.00002
N3 0.00015 -0.00038 0.01355
N4 0.00005 0.00082 -0.00081
N5 -0.00041 0.00069 0.00002
N6 -0.00061 -0.00074 0.00004
N7 0.00069 0.00076 0.00001
N8 -0.00037 -0.00059 0.00001
N9 -0.00014 0.00128 -0.00841
N10 0.00007 0.00015 0.00293
N11 -0.00032 0.00030 0.00010
N12 0.00043 0.00050 -0.00006
Se1 0.00004 0.00000 0.00031
Se2 -0.00169 -0.00259 -0.12072
Se3 -0.00002 0.00011 0.00006
Yb1 -0.00004 -0.00011 0.00026
Yb2 0.00049 -0.00029 0.03984
Yb3 0.00067 -0.00047 0.05017
Yb4 -0.00005 -0.00006 0.00055
Pb1 0.00033 0.00183 0.02681
Pb2 -0.00006 -0.00022 -0.00234
Pb3 -0.00002 0.00010 -0.00228

Se2 moved by -0.00021 -0.00132 -0.01494; energy -112022.812279
N1 0.00053 -0.00068 -0.00002
N2 0.00066 -0.00090 -0.00009
N3 -0.00022 0.00034 -0.01345
N4 0.00003 -0.00070 0.00059
N5 -0.00040 0.00067 0.00002
N6 -0.00018 -0.00019 0.00001
N7 0.00025 0.00020 -0.00005
N8 -0.00039 -0.00061 0.00002
N9 0.00011 -0.00133 0.00880
N10 -0.00003 -0.00015 -0.00279
N11 -0.00074 0.00082 0.00002
N12 0.00045 0.00052 -0.00005
Se1 0.00004 0.00016 -0.00026
Se2 0.00166 0.00262 0.12199
Se3 -0.00002 -0.00018 -0.00007
Yb1 -0.00004 0.00002 -0.00014
Yb2 -0.00054 0.00022 -0.03813
Yb3 -0.00079 0.00064 -0.05366
Yb4 -0.00007 0.00022 -0.00059
Pb1 -0.00039 -0.00186 -0.02684
Pb2 0.00001 0.00014 0.00240
Pb3 0.00004 -0.00002 0.00229

Se3 moved by 0.01500 0.00000 -0.00021; energy -112022.812907
N1 0.00053 -0.00069 -0.00002
N2 0.00045 -0.00064 -0.00006
N3 0.01058 0.00001 -0.00037
N4 0.00004 0.00008 -0.00012
N5 -0.00041 0.00068 0.00002
N6 -0.00011 -0.00045 -0.00029
N7 0.00064 0.00033 0.00029
N8 -0.00038 -0.00060 0.00002
N9 0.01234 -0.00009 0.00002
N10 -0.00002 0.00001 0.00009
N11 -0.00053 0.00056 0.00006
N12 0.00044 0.00051 -0.00005
Se1 0.00004 0.00008 0.00001
Se2 0.00041 0.00001 0.00002
Se3 -0.03779 0.00017 0.00113
Yb1 -0.00004 -0.00006 0.00009
Yb2 -0.00152 -0.00003 0.00006
Yb3 0.00006 0.00007 -0.00015
Yb4 0.00079 0.00010 -0.00072
Pb1 -0.00033 0.00001 0.00002
Pb2 0.01475 -0.00013 -0.00005
Pb3 0.00001 0.00004 0.00000

Se3 moved by -0.01500 0.00000 0.00021; energy -112022.812907
N1 0.00054 -0.00069 -0.00002
N2 0.00045 -0.00064 -0.00006
N3 -0.01064 -0.00002 -0.00008
N4 0.00003 0.00007 -0.00011
N5 -0.00040 0.00068 0.00002
N6 -0.00066 -0.00046 0.00034
N7 0.00029 0.00061 -0.00032
N8 -0.00038 -0.00060 0.00002
N9 -0.01238 -0.00006 0.00037
N10 0.00006 0.00001 0.00010
N11 -0.00053 0.00056 0.00006
N12 0.00044 0.00051 -0.00005
Se1 0.00004 0.00008 0.00002
Se2 -0.00047 0.00000 0.00004
Se3 0.03777 -0.00007 0.00011
Yb1 -0.00005 -0.00006 0.00007
Yb2 0.00144 -0.00003 0.00002
Yb3 -0.00013 0.00006 -0.00015
Yb4 -0.00093 0.00010 -0.00071
Pb1 0.00027 0.00002 0.00000
Pb2 -0.01480 -0.00015 0.00035
Pb3 0.00000 0.00004 -0.00001

Se3 moved by 0.00000 0.01500 0.00003; energy -112022.813030
N1 0.00053 -0.00069 -0.00002
N2 0.00045 -0.00064 -0.00006
N3 -0.00004 0.02129 0.00116
N4 0.00004 0.00018 -0.00012
N5 -0.00040 0.00068 0.00001
N6 -0.00039 -0.00017 0.00007
N7 0.00042 0.00072 0.00008
N8 -0.00038 -0.00060 0.00002
N9 0.00000 0.00022 -0.00013
N10 0.00002 0.00002 0.00011
N11 -0.00053 0.00056 0.00006
N12 0.00044 0.00051 -0.00005
Se1 0.00004 0.00007 0.00001
Se2 -0.00003 0.00073 0.00009
Se3 0.00011 -0.02128 0.00011
Yb1 -0.00004 -0.00007 0.00008
Yb2 -0.00003 -0.00354 -0.00057
Yb3 -0.00003 0.00012 -0.00018
Yb4 -0.00010 0.00281 -0.00043
Pb1 -0.00003 -0.00054 0.00003
Pb2 -0.00006 -0.00044 -0.00025
Pb3 0.00001 0.00004 -0.00001

Se3 moved by 0.00000 -0.01500 -0.00003; energy -112022.813029
N1 0.00053 -0.00069 -0.00002
N2 0.00045 -0.00064 -0.00005
N3 -0.00003 -0.02126 -0.00228
N4 0.00004 -0.00003 -0.00011
N5 -0.00040 0.00068 0.00002
N6 -0.00039 -0.00075 -0.00001
N7 0.00052 0.00023 -0.00011
N8 -0.00038 -0.00060 0.00002
N9 -0.00004 -0.00036 0.00064
N10 0.00002 0.00000 0.00010
N11 -0.00053 0.00056 0.00006
N12 0.00044 0.00051 -0.00005
Se1 0.00004 0.00009 0.00002
Se2 -0.00003 -0.00071 -0.00008
Se3 -0.00013 0.02167 0.00033
Yb1 -0.00004 -0.00005 0.00009
Yb2 -0.00005 0.00346 0.00092
Yb3 -0.00003 0.00002 -0.00013
Yb4 -0.00001 -0.00261 0.00036
Pb1 -0.00003 0.00057 -0.00006
Pb2 0.00002 -0.00017 0.00037
Pb3 0.00001 0.00004 -0.00001

Se3 moved by 0.00021 0.00132 0.01494; energy -112022.812693
N1 0.00055 -0.00072 -0.00006
N2 0.00026 -0.00041 -0.00002
N3 -0.00019 0.00257 -0.01052
N4 0.00006 0.00006 0.00159
N5 -0.00042 0.00071 -0.00002
N6 -0.00135 -0.00067 0.00044
N7 0.00145 0.00082 0.00026
N8 -0.00038 -0.00060 0.00001
N9 0.00019 -0.00056 0.01429
N10 0.00004 0.00000 0.00159
N11 -0.00034 0.00033 0.00010
N12 0.00044 0.00051 -0.00006
Se1 0.00005 0.00008 0.00079
Se2 -0.00002 0.00007 0.00010
Se3 -0.00092 -0.00187 -0.06609
Yb1 -0.00006 -0.00004 -0.00110
Yb2 -0.00001 -0.00046 0.00182
Yb3 -0.00005 0.00007 -0.00124
Yb4 0.00053 0.00007 0.04275
Pb1 -0.00006 -0.00009 -0.00233
Pb2 0.00023 0.00005 0.01903
Pb3 -0.00001 0.00004 -0.00133

Se3 moved by -0.00021 -0.00132 -0.01494; energy -112022.812683
N1 0.00052 -0.00067 0.00002
N2 0.00064 -0.00086 -0.00009
N3 0.00011 -0.00269 0.01022
N4 0.00002 0.00009 -0.00179
N5 -0.00039 0.00065 0.00006
N6 0.00054 -0.00025 -0.00036
N7 -0.00048 0.00015 -0.00026
N8 -0.00039 -0.00061 0.00002
N9 -0.00022 0.00046 -0.01432
N10 0.00000 0.00000 -0.00140
N11 -0.00072 0.00079 0.00002
N12 0.00045 0.00052 -0.00005
Se1 0.00003 0.00008 -0.00074
Se2 -0.00003 -0.00006 -0.00004
Se3 0.00091 0.00180 0.06801
Yb1 -0.00003 -0.00004 0.00122
Yb2 -0.00006 0.00044 -0.00174
Yb3 -0.00002 0.00002 0.00091
Yb4 -0.00067 0.00013 -0.04440
Pb1 0.00000 0.00013 0.00232
Pb2 -0.00028 -0.00015 -0.01894
Pb3 0.00003 0.00004 0.00131

Yb1 moved by 0.01500 0.00000 -0.00021; energy -112022.812189
N1 0.00053 -0.00069 -0.00002
N2 0.00046 -0.00062 0.00010
N3 0.00006 -0.00002 -0.00011
N4 0.05416 0.00008 0.00165
N5 -0.00041 0.00068 0.00002
N6 -0.00039 -0.00046 0.00002
N7 0.00047 0.00047 -0.00002
N8 -0.00038 -0.00060 0.00001
N9 0.00031 -0.00007 0.00011
N10 0.02374 0.00009 -0.00003
N11 -0.00050 0.00056 -0.00010
N12 0.00044 0.00051 -0.00005
Se1 -0.00084 0.00012 -0.00033
Se2 0.00047 0.00001 0.00000
Se3 -0.00002 -0.00004 0.00000
Yb1 -0.13348 -0.00016 -0.00081
Yb2 -0.00015 -0.00001 0.00011
Yb3 0.06185 0.00007 -0.00082
Yb4 -0.00015 0.00007 -0.00003
Pb1 -0.00203 0.00002 0.00000
Pb2 -0.00003 -0.00004 0.00002
Pb3 -0.00414 -0.00002 0.00027

Yb1 moved by -0.01500 0.00000 0.00021; energy -112022.812191
N1 0.00053 -0.00069 -0.00002
N2 0.00043 -0.00065 -0.00021
N3 -0.00014 -0.00001 -0.00010
N4 -0.05401 0.00009 0.00315
N5 -0.00041 0.00068 0.00002
N6 -0.00039 -0.00046 0.00002
N7 0.00047 0.00047 -0.00002
N8 -0.00038 -0.00060 0.00002
N9 -0.00033 -0.00007 0.00012
N10 -0.02369 -0.00010 0.00064
N11 -0.00054 0.00056 0.00023
N12 0.00044 0.00051 -0.00005
Se1 0.00090 0.00002 -0.00034
Se2 -0.00052 0.00000 0.00002
Se3 -0.00002 -0.00004 0.00000
Yb1 0.13331 0.00004 -0.00453
Yb2 0.00008 -0.00001 0.00010
Yb3 -0.06191 0.00006 0.00090
Yb4 0.00003 0.00007 -0.00003
Pb1 0.00197 0.00002 -0.00006
Pb2 -0.00002 -0.00004 0.00002
Pb3 0.00416 0.00011 0.00013

Yb1 moved by 0.00000 0.01500 0.00003; energy -112022.811766
N1 0.00053 -0.00069 -0.00002
N2 0.00046 -0.00055 -0.00005
N3 -0.00004 -0.00001 -0.00011
N4 0.00010 0.03517 0.00058
N5 -0.00040 0.00068 0.00002
N6 -0.00039 -0.00046 0.00002
N7 0.00047 0.00047 -0.00002
N8 -0.00038 -0.00060 0.00002
N9 -0.00001 0.00000 0.00012
N10 0.00006 0.03263 0.00089
N11 -0.00050 0.00063 0.00006
N12 0.00044 0.00051 -0.00005
Se1 0.00004 0.00347 0.00016
Se2 -0.00003 0.00024 -0.00010
Se3 -0.00002 -0.00005 0.00001
Yb1 -0.00019 -0.18991 -0.00262
Yb2 -0.00003 0.00000 0.00010
Yb3 -0.00001 0.09605 0.00096
Yb4 -0.00006 0.00004 -0.00004
Pb1 -0.00003 -0.00034 0.00011
Pb2 -0.00002 -0.00002 0.00001
Pb3 -0.00001 0.02271 -0.00004

Yb1 moved by 0.00000 -0.01500 -0.00003; energy -112022.811767
N1 0.00053 -0.00069 -0.00002
N2 0.00042 -0.00071 -0.00006
N3 -0.00004 -0.00003 -0.00007
N4 -0.00003 -0.03503 -0.00087
N5 -0.00040 0.00068 0.00002
N6 -0.00040 -0.00046 0.00002
N7 0.00047 0.00048 -0.00002
N8 -0.00038 -0.00060 0.00002
N9 -0.00001 -0.00013 0.00021
N10 -0.00001 -0.03265 -0.00028
N11 -0.00053 0.00048 0.00006
N12 0.00044 0.00051 -0.00005
Se1 0.00004 -0.00332 0.00011
Se2 -0.00002 -0.00023 0.00004
Se3 -0.00002 -0.00003 0.00002
Yb1 0.00008 0.18984 0.00166
Yb2 -0.00003 -0.00001 0.00005
Yb3 -0.00003 -0.09593 0.00035
Yb4 -0.00006 0.00010 -0.00007
Pb1 -0.00004 0.00037 -0.00027
Pb2 -0.00002 -0.00005 0.00000
Pb3 0.00001 -0.02263 -0.00083

Yb1 moved by 0.00021 0.00132 0.01494; energy -112022.811696
N1 0.00053 -0.00068 -0.00002
N2 0.00060 -0.00074 0.00015
N3 -0.00005 -0.00004 -0.00186
N4 0.00118 0.00377 0.08346
N5 -0.00040 0.00067 0.00002
N6 -0.00016 -0.00019 -0.00001
N7 0.00023 0.00020 -0.00007
N8 -0.00038 -0.00060 0.00002
N9 -0.00004 -0.00008 -0.00130
N10 0.00089 0.00289 0.06357
N11 -0.00068 0.00069 0.00032
N12 0.00044 0.00051 -0.00005
Se1 0.00057 0.00059 0.03947
Se2 -0.00003 0.00000 0.00024
Se3 -0.00003 -0.00004 -0.00117
Yb1 -0.00276 -0.01848 -0.19818
Yb2 -0.00003 -0.00003 0.00075
Yb3 -0.00018 0.00866 -0.01149
Yb4 -0.00004 0.00010 0.00111
Pb1 0.00013 -0.00008 0.01193
Pb2 0.00000 -0.00005 0.00178
Pb3 0.00017 0.00289 0.01133

Yb1 moved by -0.00021 -0.00132 -0.01494; energy -112022.811688
N1 0.00054 -0.00070 -0.00002
N2 0.00032 -0.00055 -0.00026
N3 -0.00001 0.00001 0.00168
N4 -0.00108 -0.00366 -0.08216
N5 -0.00041 0.00069 0.00002
N6 -0.00063 -0.00074 0.00006
N7 0.00071 0.00075 0.00003
N8 -0.00038 -0.00060 0.00001
N9 0.00000 -0.00007 0.00159
N10 -0.00086 -0.00279 -0.06377
N11 -0.00039 0.00045 -0.00020
N12 0.00044 0.00051 -0.00006
Se1 -0.00052 -0.00041 -0.04099
Se2 -0.00002 0.00002 -0.00014
Se3 0.00000 -0.00004 0.00114
Yb1 0.00269 0.01820 0.19960
Yb2 -0.00005 -0.00003 -0.00061
Yb3 0.00011 -0.00824 0.01050
Yb4 -0.00007 0.00008 -0.00123
Pb1 -0.00019 0.00011 -0.01177
Pb2 -0.00005 -0.00002 -0.00174
Pb3 -0.00016 -0.00300 -0.01166

Yb2 moved by 0.01500 0.00000 -0.00021; energy -112022.812088
N1 0.00053 -0.00069 -0.00002
N2 0.00045 -0.00064 -0.00006
N3 0.05387 -0.00004 0.00163
N4 0.00045 0.00007 -0.00012
N5 -0.00041 0.00068 0.00002
N6 -0.00038 -0.00047 0.00004
N7 0.00048 0.00047 -0.00004
N8 -0.00038 -0.00060 0.00002
N9 0.02646 -0.00003 0.00000
N10 0.00103 0.00000 0.00008
N11 -0.00053 0.00056 0.00006
N12 0.00044 0.00051 -0.00005
Se1 0.00006 0.00008 0.00002
Se2 0.00470 0.00000 -0.00055
Se3 -0.00150 -0.00002 0.00005
Yb1 -0.00017 -0.00003 0.00007
Yb2 -0.14697 0.00000 -0.00059
Yb3 -0.00213 0.00003 -0.00013
Yb4 0.06339 0.00003 -0.00076
Pb1 -0.00253 0.00003 0.00023
Pb2 0.00311 -0.00004 0.00008
Pb3 -0.00003 0.00004 0.00000

Yb2 moved by -0.01500 0.00000 0.00021; energy -112022.812087
N1 0.00053 -0.00069 -0.00002
N2 0.00045 -0.00064 -0.00006
N3 -0.05437 -0.00005 0.00309
N4 -0.00038 0.00008 -0.00011
N5 -0.00041 0.00068 0.00002
N6 -0.00040 -0.00045 0.00001
N7 0.00046 0.00048 0.00000
N8 -0.00038 -0.00060 0.00002
N9 -0.02635 -0.00004 0.00072
N10 -0.00095 0.00000 0.00011
N11 -0.00053 0.00056 0.00006
N12 0.00044 0.00051 -0.00005
Se1 0.00002 0.00008 0.00002
Se2 -0.00468 0.00000 -0.00037
Se3 0.00146 -0.00005 0.00001
Yb1 0.00007 -0.00003 0.00007
Yb2 0.14711 0.00006 -0.00463
Yb3 0.00205 0.00004 -0.00018
Yb4 -0.06358 0.00003 0.00098
Pb1 0.00246 0.00002 0.00015
Pb2 -0.00310 -0.00005 0.00015
Pb3 0.00003 0.00004 0.00000

Yb2 moved by 0.00000 0.01500 0.00003; energy -112022.812000
N1 0.00053 -0.00069 -0.00002
N2 0.00045 -0.00063 -0.00006
N3 -0.00003 0.02833 -0.00053
N4 0.00004 -0.00031 -0.00013
N5 -0.00040 0.00068 0.00002
N6 -0.00039 -0.00046 0.00003
N7 0.00047 0.00048 -0.00002
N8 -0.00038 -0.00060 0.00002
N9 -0.00003 0.01646 -0.00086
N10 0.00002 0.00011 0.00012
N11 -0.00052 0.00056 0.00006
N12 0.00044 0.00051 -0.00005
Se1 0.00004 0.00007 0.00002
Se2 -0.00003 -0.00168 0.00008
Se3 -0.00002 -0.00351 -0.00025
Yb1 -0.00004 -0.00003 0.00004
Yb2 -0.00005 -0.15868 0.00053
Yb3 -0.00004 0.00028 -0.00020
Yb4 -0.00004 0.10294 0.00109
Pb1 -0.00003 0.01520 0.00051
Pb2 -0.00002 0.00091 -0.00039
Pb3 0.00001 0.00005 -0.00001

Yb2 moved by 0.00000 -0.01500 -0.00003; energy -112022.811997
N1 0.00053 -0.00069 -0.00002
N2 0.00045 -0.00063 -0.00005
N3 -0.00004 -0.02837 0.00049
N4 0.00004 0.00046 0.00000
N5 -0.00040 0.00068 0.00002
N6 -0.00039 -0.00046 0.00002
N7 0.00047 0.00048 -0.00001
N8 -0.00038 -0.00060 0.00002
N9 0.00000 -0.01708 0.00094
N10 0.00002 -0.00011 0.00010
N11 -0.00052 0.00055 0.00006
N12 0.00044 0.00051 -0.00005
Se1 0.00004 0.00009 0.00004
Se2 -0.00002 0.00165 0.00018
Se3 -0.00002 0.00347 0.00003
Yb1 -0.00005 -0.00005 0.00004
Yb2 -0.00003 0.15928 -0.00125
Yb3 -0.00003 -0.00018 -0.00007
Yb4 -0.00005 -0.10287 0.00064
Pb1 -0.00005 -0.01517 -0.00115
Pb2 -0.00003 -0.00100 0.00008
Pb3 0.00001 0.00003 -0.00003

Yb2 moved by 0.00021 0.00132 0.01494; energy -112022.811805
N1 0.00053 -0.00069 -0.00002
N2 0.00076 -0.00102 -0.00011
N3 0.00117 0.00073 0.08628
N4 0.00002 -0.00014 -0.00062
N5 -0.00040 0.00068 0.00002
N6 -0.00025 -0.00024 -0.00003
N7 0.00032 0.00025 -0.00009
N8 -0.00040 -0.00062 0.00002
N9 0.00084 0.00216 0.06211
N10 -0.00002 0.00002 -0.00286
N11 -0.00084 0.00094 -0.00001
N12 0.00046 0.00053 -0.00005
Se1 0.00002 0.00009 -0.00117
Se2 0.00048 -0.00055 0.03824
Se3 0.00001 -0.00114 0.00181
Yb1 -0.00003 -0.00001 0.00076
Yb2 -0.00257 -0.01277 -0.18415
Yb3 0.00004 0.00005 0.00514
Yb4 -0.00040 0.00962 -0.02535
Pb1 0.00006 0.00179 0.00601
Pb2 0.00014 0.00024 0.01183
Pb3 0.00004 0.00004 0.00223

Yb2 moved by -0.00021 -0.00132 -0.01494; energy -112022.811798
N1 0.00054 -0.00069 -0.00002
N2 0.00014 -0.00026 0.00000
N3 -0.00122 -0.00089 -0.08468
N4 0.00005 0.00030 0.00040
N5 -0.00041 0.00069 0.00002
N6 -0.00054 -0.00069 0.00008
N7 0.00062 0.00071 0.00006
N8 -0.00036 -0.00058 0.00001
N9 -0.00086 -0.00223 -0.06210
N10 0.00006 -0.00002 0.00302
N11 -0.00021 0.00018 0.00013
N12 0.00043 0.00049 -0.00006
Se1 0.00005 0.00007 0.00122
Se2 -0.00055 0.00064 -0.03976
Se3 -0.00005 0.00102 -0.00182
Yb1 -0.00005 -0.00006 -0.00059
Yb2 0.00252 0.01262 0.18533
Yb3 -0.00011 0.00004 -0.00543
Yb4 0.00027 -0.00920 0.02439
Pb1 -0.00013 -0.00188 -0.00629
Pb2 -0.00019 -0.00031 -0.01167
Pb3 -0.00002 0.00004 -0.00223

Yb3 moved by 0.01500 0.00000 -0.00021; energy -112022.811751
N1 0.00053 -0.00069 -0.00002
N2 0.00045 -0.00062 -0.00005
N3 0.00107 -0.00002 -0.00006
N4 0.02986 0.00007 -0.00080
N5 -0.00040 0.00068 0.00002
N6 -0.00039 -0.00046 0.00002
N7 0.00047 0.00048 -0.00001
N8 -0.00038 -0.00060 0.00002
N9 0.00069 -0.00007 0.00010
N10 0.08704 0.00003 -0.00390
N11 -0.00051 0.00055 0.00004
N12 0.00044 0.00051 -0.00005
Se1 -0.00164 0.00006 0.00004
Se2 0.00658 0.00000 0.00000
Se3 0.00007 -0.00004 0.00000
Yb1 0.06184 -0.00003 -0.00107
Yb2 -0.00213 -0.00002 0.00009
Yb3 -0.19188 0.00003 0.00582
Yb4 -0.00020 0.00008 -0.00006
Pb1 0.00509 0.00002 0.00004
Pb2 -0.00004 -0.00004 0.00000
Pb3 0.00342 0.00004 -0.00016

Yb3 moved by -0.01500 0.00000 0.00021; energy -112022.811752
N1 0.00053 -0.00069 -0.00002
N2 0.00044 -0.00064 -0.00007
N3 -0.00114 -0.00002 -0.00003
N4 -0.02980 0.00009 0.00002
N5 -0.00041 0.00068 0.00002
N6 -0.00040 -0.00047 0.00002
N7 0.00048 0.00048 -0.00002
N8 -0.00038 -0.00060 0.00002
N9 -0.00071 -0.00007 0.00011
N10 -0.08704 0.00004 -0.00144
N11 -0.00054 0.00056 0.00007
N12 0.00044 0.00051 -0.00005
Se1 0.00172 0.00008 0.00000
Se2 -0.00662 0.00001 0.00015
Se3 -0.00011 -0.00004 0.00001
Yb1 -0.06193 -0.00003 0.00063
Yb2 0.00206 -0.00001 0.00003
Yb3 0.19187 -0.00002 0.00046
Yb4 0.00008 0.00007 -0.00006
Pb1 -0.00515 0.00002 0.00022
Pb2 -0.00001 -0.00004 0.00000
Pb3 -0.00342 0.00005 -0.00006

Yb3 moved by 0.00000 0.01500 0.00003; energy -112022.812173
N1 0.00053 -0.00068 -0.00002
N2 0.00044 -0.00063 -0.00005
N3 -0.00004 0.00002 -0.00011
N4 0.00004 0.00894 -0.00032
N5 -0.00040 0.00067 0.00002
N6 -0.00039 -0.00045 0.00003
N7 0.00047 0.00047 -0.00002
N8 -0.00038 -0.00059 0.00002
N9 -0.00001 0.00024 0.00020
N10 0.00001 0.02985 0.00022
N11 -0.00052 0.00055 0.00005
N12 0.00044 0.00050 -0.00005
Se1 0.00004 -0.00256 0.00016
Se2 -0.00003 -0.00323 -0.00025
Se3 -0.00002 0.00001 0.00002
Yb1 -0.00005 0.09597 -0.00073
Yb2 -0.00003 0.00023 0.00004
Yb3 -0.00001 -0.13569 0.00086
Yb4 -0.00006 0.00010 -0.00006
Pb1 -0.00003 0.00599 0.00011
Pb2 -0.00002 -0.00012 0.00001
Pb3 0.00000 0.00036 -0.00013

Yb3 moved by 0.00000 -0.01500 -0.00003; energy -112022.812170
N1 0.00053 -0.00069 -0.00002
N2 0.00045 -0.00063 -0.00006
N3 -0.00004 -0.00005 -0.00006
N4 0.00004 -0.00914 -0.00006
N5 -0.00040 0.00068 0.00002
N6 -0.00039 -0.00046 0.00002
N7 0.00047 0.00047 -0.00002
N8 -0.00038 -0.00060 0.00002
N9 -0.00001 -0.00037 -0.00012
N10 0.00003 -0.02989 -0.00007
N11 -0.00052 0.00056 0.00006
N12 0.00044 0.00051 -0.00005
Se1 0.00004 0.00273 0.00006
Se2 -0.00002 0.00325 0.00007
Se3 -0.00002 -0.00008 -0.00003
Yb1 -0.00006 -0.09602 -0.00082
Yb2 -0.00003 -0.00024 0.00006
Yb3 -0.00004 0.13612 0.00032
Yb4 -0.00006 0.00004 -0.00002
Pb1 -0.00003 -0.00596 0.00021
Pb2 -0.00002 0.00005 0.00004
Pb3 0.00002 -0.00031 0.00046

Yb3 moved by 0.00021 0.00132 0.01494; energy -112022.811676
N1 0.00053 -0.00068 -0.00002
N2 0.00064 -0.00086 -0.00008
N3 -0.00009 0.00001 -0.00374
N4 0.00082 0.00027 0.05664
N5 -0.00040 0.00067 0.00002
N6 -0.00012 -0.00014 -0.00001
N7 0.00019 0.00016 -0.00007
N8 -0.00039 -0.00061 0.00002
N9 0.00003 -0.00001 0.00268
N10 0.00121 0.00212 0.08954
N11 -0.00072 0.00078 0.00003
N12 0.00045 0.00052 -0.00005
Se1 0.00007 -0.00009 0.00221
Se2 0.00073 -0.00040 0.05352
Se3 -0.00003 -0.00006 -0.00106
Yb1 -0.00019 0.00862 -0.01048
Yb2 0.00004 -0.00006 0.00539
Yb3 -0.00278 -0.01110 -0.20194
Yb4 -0.00002 0.00009 0.00259
Pb1 -0.00018 0.00072 -0.00969
Pb2 0.00001 -0.00003 0.00231
Pb3 0.00017 0.00005 0.01219

Yb3 moved by -0.00021 -0.00132 -0.01494; energy -112022.811695
N1 0.00054 -0.00069 -0.00002
N2 0.00025 -0.00041 -0.00004
N3 0.00001 -0.00004 0.00363
N4 -0.00074 -0.00015 -0.05656
N5 -0.00041 0.00068 0.00002
N6 -0.00066 -0.00078 0.00006
N7 0.00075 0.00080 0.00004
N8 -0.00037 -0.00058 0.00001
N9 -0.00005 -0.00013 -0.00239
N10 -0.00119 -0.00203 -0.09102
N11 -0.00032 0.00033 0.00009
N12 0.00043 0.00049 -0.00005
Se1 0.00000 0.00027 -0.00211
Se2 -0.00074 0.00037 -0.05026
Se3 -0.00001 -0.00002 0.00107
Yb1 0.00011 -0.00899 0.01149
Yb2 -0.00010 0.00003 -0.00521
Yb3 0.00268 0.01142 0.19893
Yb4 -0.00010 0.00006 -0.00269
Pb1 0.00011 -0.00066 0.00960
Pb2 -0.00006 -0.00004 -0.00230
Pb3 -0.00016 0.00004 -0.01227

Yb4 moved by 0.01500 0.00000 -0.00021; energy -112022.812177
N1 0.00054 -0.00069 -0.00002
N2 0.00045 -0.00063 -0.00005
N3 0.02473 -0.00011 -0.00063
N4 0.00006 0.00007 -0.00007
N5 -0.00041 0.00068 0.00002
N6 -0.00039 -0.00048 0.00014
N7 0.00049 0.00048 -0.00015
N8 -0.00038 -0.00060 0.00002
N9 0.04896 -0.00004 -0.00290
N10 0.00014 0.00000 0.00011
N11 -0.00052 0.00056 0.00006
N12 0.00044 0.00051 -0.00005
Se1 0.00004 0.00008 0.00003
Se2 -0.00161 0.00001 0.00002
Se3 0.00087 -0.00007 0.00040
Yb1 -0.00014 -0.00004 0.00005
Yb2 0.06352 0.00002 -0.00095
Yb3 -0.00018 0.00005 -0.00017
Yb4 -0.13503 0.00010 0.00440
Pb1 0.00205 0.00002 -0.00010
Pb2 -0.00365 0.00001 -0.00013
Pb3 0.00000 0.00004 -0.00002

Yb4 moved by -0.01500 0.00000 0.00021; energy -112022.812179
N1 0.00053 -0.00069 -0.00002
N2 0.00045 -0.00064 -0.00006
N3 -0.02487 0.00004 0.00007
N4 0.00002 0.00008 -0.00007
N5 -0.00041 0.00068 0.00002
N6 -0.00039 -0.00044 -0.00010
N7 0.00046 0.00047 0.00011
N8 -0.00038 -0.00060 0.00002
N9 -0.04894 -0.00005 -0.00152
N10 -0.00009 0.00000 0.00012
N11 -0.00053 0.00056 0.00006
N12 0.00044 0.00051 -0.00005
Se1 0.00003 0.00008 0.00003
Se2 0.00156 0.00000 -0.00003
Se3 -0.00092 0.00000 0.00043
Yb1 0.00005 -0.00003 0.00004
Yb2 -0.06356 0.00003 0.00079
Yb3 0.00011 0.00004 -0.00018
Yb4 0.13493 -0.00004 0.00064
Pb1 -0.00212 0.00002 -0.00004
Pb2 0.00359 -0.00009 -0.00025
Pb3 0.00001 0.00004 -0.00001

Yb4 moved by 0.00000 0.01500 0.00003; energy -112022.811841
N1 0.00053 -0.00069 -0.00002
N2 0.00045 -0.00064 -0.00006
N3 -0.00007 0.02622 -0.00096
N4 0.00004 -0.00029 -0.00014
N5 -0.00040 0.00068 0.00002
N6 -0.00040 -0.00039 0.00001
N7 0.00045 0.00053 -0.00001
N8 -0.00038 -0.00060 0.00002
N9 -0.00005 0.02966 -0.00047
N10 0.00002 -0.00006 0.00008
N11 -0.00053 0.00056 0.00006
N12 0.00044 0.00051 -0.00005
Se1 0.00004 0.00009 0.00001
Se2 -0.00003 -0.00137 0.00010
Se3 -0.00002 0.00268 -0.00028
Yb1 -0.00004 -0.00008 0.00010
Yb2 -0.00004 0.10293 -0.00052
Yb3 -0.00003 0.00009 -0.00014
Yb4 0.00003 -0.18018 0.00146
Pb1 -0.00003 0.00041 -0.00004
Pb2 0.00000 0.01987 0.00082
Pb3 0.00001 0.00005 0.00000

Yb4 moved by 0.00000 -0.01500 -0.00003; energy -112022.811842
N1 0.00053 -0.00069 -0.00002
N2 0.00045 -0.00064 -0.00006
N3 0.00000 -0.02573 0.00092
N4 0.00004 0.00045 -0.00011
N5 -0.00040 0.00068 0.00002
N6 -0.00038 -0.00053 0.00003
N7 0.00049 0.00042 -0.00003
N8 -0.00038 -0.00060 0.00002
N9 0.00002 -0.02973 0.00061
N10 0.00002 0.00006 0.00010
N11 -0.00052 0.00056 0.00006
N12 0.00044 0.00051 -0.00005
Se1 0.00004 0.00007 0.00003
Se2 -0.00002 0.00138 0.00012
Se3 -0.00002 -0.00272 0.00008
Yb1 -0.00004 -0.00001 0.00006
Yb2 -0.00005 -0.10288 -0.00111
Yb3 -0.00003 0.00000 -0.00019
Yb4 -0.00013 0.17964 -0.00083
Pb1 -0.00003 -0.00037 0.00035
Pb2 -0.00004 -0.01994 0.00000
Pb3 0.00001 0.00003 0.00000

Yb4 moved by 0.00021 0.00132 0.01494; energy -112022.811765
N1 0.00054 -0.00070 -0.00002
N2 0.00074 -0.00099 -0.00011
N3 0.00085 0.00316 0.06431
N4 0.00001 -0.00004 -0.00187
N5 -0.00041 0.00069 0.00002
N6 -0.00017 -0.00032 0.00024
N7 0.00025 0.00033 0.00026
N8 -0.00040 -0.00062 0.00002
N9 0.00108 0.00118 0.08170
N10 -0.00001 -0.00001 -0.00212
N11 -0.00082 0.00091 0.00000
N12 0.00046 0.00053 -0.00005
Se1 0.00002 0.00008 -0.00117
Se2 -0.00002 -0.00046 0.00064
Se3 0.00060 -0.00035 0.04437
Yb1 -0.00003 -0.00003 0.00124
Yb2 -0.00037 0.00915 -0.02438
Yb3 0.00000 0.00002 0.00249
Yb4 -0.00264 -0.01410 -0.18968
Pb1 0.00011 0.00010 0.01035
Pb2 0.00014 0.00137 0.01179
Pb3 0.00003 0.00004 0.00197

Yb4 moved by -0.00021 -0.00132 -0.01494; energy -112022.811772
N1 0.00053 -0.00068 -0.00002
N2 0.00016 -0.00029 0.00000
N3 -0.00092 -0.00325 -0.06415
N4 0.00006 0.00019 0.00165
N5 -0.00040 0.00067 0.00001
N6 -0.00063 -0.00062 -0.00019
N7 0.00072 0.00064 -0.00029
N8 -0.00036 -0.00058 0.00001
N9 -0.00113 -0.00119 -0.08324
N10 0.00005 0.00001 0.00232
N11 -0.00024 0.00021 0.00012
N12 0.00042 0.00049 -0.00006
Se1 0.00005 0.00008 0.00122
Se2 -0.00003 0.00050 -0.00052
Se3 -0.00061 0.00016 -0.04280
Yb1 -0.00006 -0.00005 -0.00111
Yb2 0.00031 -0.00951 0.02534
Yb3 -0.00007 0.00007 -0.00282
Yb4 0.00251 0.01441 0.18838
Pb1 -0.00018 -0.00006 -0.01040
Pb2 -0.00018 -0.00127 -0.01145
Pb3 -0.00002 0.00004 -0.00200

Pb1 moved by 0.01500 0.00000 -0.00021; energy -112022.813036
N1 0.00053 -0.00069 -0.00002
N2 0.00045 -0.00064 -0.00006
N3 -0.00011 -0.00001 -0.00015
N4 -0.00172 0.00007 -0.00007
N5 -0.00040 0.00068 0.00002
N6 -0.00040 -0.00047 0.00003
N7 0.00048 0.00048 -0.00002
N8 -0.00038 -0.00060 0.00002
N9 0.00728 -0.00007 0.00014
N10 -0.00051 0.00001 0.00011
N11 -0.00053 0.00056 0.00006
N12 0.00044 0.00051 -0.00005
Se1 0.00016 0.00008 0.00002
Se2 0.01287 -0.00001 -0.00006
Se3 -0.00032 -0.00004 0.00001
Yb1 -0.00204 -0.00006 0.00013
Yb2 -0.00253 -0.00003 0.00018
Yb3 0.00509 0.00007 -0.00029
Yb4 0.00203 0.00009 -0.00004
Pb1 -0.02049 0.00004 0.00007
Pb2 0.00007 -0.00003 0.00001
Pb3 -0.00001 0.00004 -0.00002

Pb1 moved by -0.01500 0.00000 0.00021; energy -112022.813037
N1 0.00053 -0.00069 -0.00002
N2 0.00045 -0.00064 -0.00005
N3 0.00005 -0.00001 -0.00014
N4 0.00180 0.00008 -0.00012
N5 -0.00040 0.00068 0.00002
N6 -0.00040 -0.00046 0.00002
N7 0.00047 0.00048 -0.00001
N8 -0.00038 -0.00060 0.00002
N9 -0.00732 -0.00008 0.00030
N10 0.00055 0.00001 0.00009
N11 -0.00053 0.00056 0.00006
N12 0.00044 0.00051 -0.00005
Se1 -0.00008 0.00008 0.00002
Se2 -0.01292 -0.00001 0.00031
Se3 0.00028 -0.00004 0.00000
Yb1 0.00195 -0.00006 0.00007
Yb2 0.00245 -0.00003 0.00009
Yb3 -0.00516 0.00007 -0.00013
Yb4 -0.00213 0.00009 0.00002
Pb1 0.02041 0.00004 -0.00047
Pb2 -0.00012 -0.00004 0.00001
Pb3 0.00002 0.00004 -0.00002

Pb1 moved by 0.00000 0.01500 0.00003; energy -112022.812756
N1 0.00053 -0.00069 -0.00002
N2 0.00045 -0.00064 -0.00005
N3 -0.00003 -0.00001 -0.00007
N4 0.00004 0.00464 -0.00017
N5 -0.00040 0.00068 0.00002
N6 -0.00040 -0.00047 0.00001
N7 0.00048 0.00048 -0.00001
N8 -0.00038 -0.00060 0.00002
N9 -0.00002 0.00863 -0.00002
N10 0.00002 0.00016 0.00006
N11 -0.00053 0.00056 0.00006
N12 0.00044 0.00051 -0.00005
Se1 0.00004 -0.00005 0.00005
Se2 -0.00003 0.02398 0.00004
Se3 -0.00002 -0.00059 -0.00007
Yb1 -0.00004 -0.00042 0.00012
Yb2 -0.00002 0.01516 0.00106
Yb3 -0.00003 0.00605 -0.00029
Yb4 -0.00005 0.00048 -0.00001
Pb1 -0.00005 -0.05793 -0.00063
Pb2 -0.00003 0.00014 -0.00002
Pb3 0.00001 -0.00008 0.00000

Pb1 moved by 0.00000 -0.01500 -0.00003; energy -112022.812755
N1 0.00053 -0.00069 -0.00002
N2 0.00046 -0.00064 -0.00006
N3 -0.00003 -0.00001 -0.00026
N4 0.00004 -0.00448 -0.00020
N5 -0.00040 0.00068 0.00002
N6 -0.00039 -0.00045 0.00003
N7 0.00047 0.00048 -0.00002
N8 -0.00038 -0.00060 0.00002
N9 -0.00002 -0.00878 0.00043
N10 0.00002 -0.00015 0.00023
N11 -0.00053 0.00056 0.00006
N12 0.00044 0.00051 -0.00005
Se1 0.00004 0.00021 -0.00007
Se2 -0.00002 -0.02405 0.00047
Se3 -0.00001 0.00051 0.00007
Yb1 -0.00004 0.00030 0.00020
Yb2 -0.00005 -0.01522 0.00002
Yb3 -0.00004 -0.00592 -0.00059
Yb4 -0.00006 -0.00030 -0.00017
Pb1 -0.00003 0.05805 -0.00016
Pb2 -0.00003 -0.00021 0.00008
Pb3 0.00001 0.00016 -0.00002

Pb1 moved by 0.00021 0.00132 0.01494; energy -112022.812621
N1 0.00052 -0.00068 -0.00002
N2 0.00081 -0.00107 -0.00012
N3 -0.00002 -0.00018 0.00083
N4 0.00007 0.00046 0.00207
N5 -0.00040 0.00067 0.00002
N6 -0.00003 -0.00006 -0.00002
N7 0.00010 0.00008 -0.00007
N8 -0.00040 -0.00062 0.00002
N9 0.00038 0.00053 0.02903
N10 0.00000 -0.00005 -0.00162
N11 -0.00089 0.00099 -0.00002
N12 0.00046 0.00053 -0.00005
Se1 0.00002 0.00004 -0.00188
Se2 0.00036 0.00196 0.02682
Se3 -0.00005 -0.00004 -0.00235
Yb1 0.00012 0.00007 0.01180
Yb2 0.00005 0.00220 0.00622
Yb3 -0.00018 0.00058 -0.00973
Yb4 0.00009 -0.00011 0.01044
Pb1 -0.00109 -0.00524 -0.07618
Pb2 0.00001 -0.00013 0.00282
Pb3 0.00003 0.00006 0.00198

Pb1 moved by -0.00021 -0.00132 -0.01494; energy -112022.812634
N1 0.00054 -0.00070 -0.00003
N2 0.00010 -0.00021 0.00001
N3 -0.00004 0.00016 -0.00098
N4 0.00000 -0.00031 -0.00277
N5 -0.00041 0.00069 0.00001
N6 -0.00076 -0.00087 0.00006
N7 0.00084 0.00088 0.00004
N8 -0.00036 -0.00058 0.00001
N9 -0.00038 -0.00066 -0.02572
N10 0.00004 0.00006 0.00177
N11 -0.00017 0.00013 0.00014
N12 0.00043 0.00049 -0.00006
Se1 0.00006 0.00012 0.00191
Se2 -0.00041 -0.00187 -0.02681
Se3 0.00001 -0.00004 0.00231
Yb1 -0.00021 -0.00020 -0.01186
Yb2 -0.00013 -0.00213 -0.00599
Yb3 0.00012 -0.00048 0.00954
Yb4 -0.00019 0.00028 -0.01039
Pb1 0.00099 0.00512 0.07356
Pb2 -0.00007 0.00006 -0.00277
Pb3 -0.00002 0.00002 -0.00200

Pb2 moved by 0.01500 0.00000 -0.00021; energy -112022.813020
N1 0.00053 -0.00069 -0.00002
N2 0.00045 -0.00064 -0.00006
N3 0.00779 -0.00005 -0.00015
N4 0.00005 0.00008 -0.00013
N5 -0.00040 0.00068 0.00002
N6 0.00020 -0.00039 -0.00005
N7 0.00106 0.00050 0.00006
N8 -0.00038 -0.00060 0.00002
N9 -0.00032 -0.00007 0.00017
N10 0.00004 0.00001 0.00010
N11 -0.00053 0.00056 0.00006
N12 0.00044 0.00051 -0.00005
Se1 0.00004 0.00008 0.00001
Se2 -0.00040 0.00001 0.00002
Se3 0.01476 0.00003 -0.00032
Yb1 -0.00005 -0.00006 0.00009
Yb2 0.00302 -0.00002 0.00001
Yb3 -0.00005 0.00007 -0.00016
Yb4 -0.00368 0.00011 0.00003
Pb1 0.00006 0.00002 0.00001
Pb2 -0.02267 -0.00018 0.00035
Pb3 0.00001 0.00004 -0.00001

Pb2 moved by -0.01500 0.00000 0.00021; energy -112022.813021
N1 0.00053 -0.00069 -0.00002
N2 0.00045 -0.00064 -0.00006
N3 -0.00785 0.00004 0.00002
N4 0.00003 0.00007 -0.00012
N5 -0.00040 0.00068 0.00002
N6 -0.00100 -0.00055 0.00012
N7 -0.00011 0.00048 -0.00007
N8 -0.00038 -0.00060 0.00002
N9 0.00027 -0.00007 0.00017
N10 0.00000 0.00001 0.00010
N11 -0.00053 0.00056 0.00006
N12 0.00044 0.00051 -0.00005
Se1 0.00004 0.00008 0.00001
Se2 0.00035 0.00001 0.00001
Se3 -0.01480 0.00010 0.00010
Yb1 -0.00004 -0.00006 0.00009
Yb2 -0.00310 -0.00004 0.00008
Yb3 -0.00001 0.00007 -0.00016
Yb4 0.00357 0.00008 -0.00008
Pb1 -0.00013 0.00002 0.00001
Pb2 0.02262 -0.00012 -0.00024
Pb3 0.00001 0.00004 -0.00001

Pb2 moved by 0.00000 0.01500 0.00003; energy -112022.812965
N1 0.00053 -0.00068 -0.00003
N2 0.00045 -0.00064 -0.00005
N3 -0.00006 0.01004 -0.00126
N4 0.00004 -0.00005 -0.00010
N5 -0.00041 0.00068 0.00003
N6 -0.00025 -0.00062 0.00025
N7 0.00035 0.00022 -0.00034
N8 -0.00038 -0.00060 0.00002
N9 -0.00005 -0.00016 0.00070
N10 0.00002 0.00000 0.00010
N11 -0.00053 0.00056 0.00006
N12 0.00044 0.00051 -0.00005
Se1 0.00004 0.00008 0.00002
Se2 -0.00003 -0.00049 -0.00015
Se3 0.00000 0.00013 0.00016
Yb1 -0.00004 -0.00005 0.00008
Yb2 -0.00003 0.00092 0.00036
Yb3 -0.00003 -0.00001 -0.00014
Yb4 -0.00002 0.02001 -0.00112
Pb1 -0.00003 0.00019 -0.00011
Pb2 -0.00004 -0.03011 0.00159
Pb3 0.00001 0.00004 -0.00001

Pb2 moved by 0.00000 -0.01500 -0.00003; energy -112022.812969
N1 0.00053 -0.00069 -0.00001
N2 0.00045 -0.00064 -0.00006
N3 0.00000 -0.01003 0.00084
N4 0.00004 0.00020 -0.00014
N5 -0.00040 0.00067 0.00001
N6 -0.00051 -0.00029 -0.00021
N7 0.00057 0.00073 0.00030
N8 -0.00038 -0.00060 0.00002
N9 0.00001 0.00002 -0.00021
N10 0.00002 0.00002 0.00010
N11 -0.00053 0.00056 0.00006
N12 0.00044 0.00051 -0.00005
Se1 0.00004 0.00008 0.00001
Se2 -0.00002 0.00051 0.00015
Se3 -0.00003 0.00038 -0.00014
Yb1 -0.00004 -0.00007 0.00010
Yb2 -0.00005 -0.00099 -0.00008
Yb3 -0.00003 0.00015 -0.00018
Yb4 -0.00011 -0.01981 -0.00031
Pb1 -0.00003 -0.00016 0.00010
Pb2 0.00000 0.02939 -0.00028
Pb3 0.00001 0.00004 -0.00001

Pb2 moved by 0.00021 0.00132 0.01494; energy -112022.812398
N1 0.00055 -0.00073 -0.00009
N2 0.00077 -0.00103 -0.00012
N3 0.00076 0.00023 0.05731
N4 0.00001 0.00008 -0.00249
N5 -0.00042 0.00073 -0.00004
N6 -0.00369 -0.00324 0.00195
N7 0.00383 0.00314 0.00183
N8 -0.00040 -0.00063 0.00001
N9 -0.00001 -0.00027 0.00162
N10 -0.00002 0.00000 -0.00246
N11 -0.00085 0.00095 -0.00001
N12 0.00046 0.00054 -0.00006
Se1 0.00002 0.00008 -0.00125
Se2 -0.00006 -0.00002 -0.00235
Se3 0.00025 -0.00045 0.01897
Yb1 -0.00002 -0.00005 0.00184
Yb2 0.00012 -0.00021 0.01178
Yb3 0.00000 0.00004 0.00214
Yb4 0.00011 0.00217 0.01143
Pb1 0.00001 -0.00002 0.00278
Pb2 -0.00149 -0.00138 -0.10505
Pb3 0.00004 0.00004 0.00222

Pb2 moved by -0.00021 -0.00132 -0.01494; energy -112022.812369
N1 0.00052 -0.00064 0.00004
N2 0.00013 -0.00025 0.00001
N3 -0.00089 -0.00026 -0.06280
N4 0.00007 0.00007 0.00225
N5 -0.00039 0.00063 0.00007
N6 0.00279 0.00220 -0.00183
N7 -0.00277 -0.00208 -0.00179
N8 -0.00036 -0.00057 0.00002
N9 -0.00003 0.00013 -0.00137
N10 0.00005 0.00002 0.00267
N11 -0.00020 0.00018 0.00013
N12 0.00042 0.00048 -0.00005
Se1 0.00005 0.00008 0.00128
Se2 0.00001 0.00003 0.00241
Se3 -0.00029 0.00028 -0.01907
Yb1 -0.00007 -0.00007 -0.00167
Yb2 -0.00021 0.00016 -0.01181
Yb3 -0.00006 0.00010 -0.00247
Yb4 -0.00022 -0.00213 -0.01165
Pb1 -0.00007 0.00006 -0.00279
Pb2 0.00151 0.00153 0.11066
Pb3 -0.00002 0.00004 -0.00225

Pb3 moved by 0.01500 0.00000 -0.00021; energy -112022.813031
N1 0.00053 -0.00069 -0.00002
N2 0.00097 -0.00072 -0.00017
N3 -0.00001 -0.00001 -0.00009
N4 -0.00070 0.00007 -0.00015
N5 -0.00040 0.00068 0.00002
N6 -0.00040 -0.00046 0.00002
N7 0.00047 0.00048 -0.00002
N8 -0.00038 -0.00060 0.00002
N9 0.00000 -0.00007 0.00013
N10 0.00776 0.00005 0.00003
N11 -0.00002 0.00055 0.00011
N12 0.00044 0.00051 -0.00005
Se1 0.01401 0.00023 -0.00011
Se2 0.00002 0.00000 0.00003
Se3 -0.00001 -0.00004 -0.00001
Yb1 -0.00419 -0.00008 0.00012
Yb2 -0.00006 -0.00003 0.00010
Yb3 0.00337 0.00007 -0.00016
Yb4 -0.00006 0.00009 -0.00006
Pb1 -0.00005 0.00002 0.00000
Pb2 -0.00003 -0.00004 0.00001
Pb3 -0.02129 -0.00003 0.00025

Pb3 moved by -0.01500 0.00000 0.00021; energy -112022.813030
N1 0.00053 -0.00069 -0.00002
N2 -0.00007 -0.00058 0.00003
N3 -0.00005 -0.00001 -0.00009
N4 0.00078 0.00008 -0.00017
N5 -0.00040 0.00068 0.00002
N6 -0.00040 -0.00046 0.00002
N7 0.00047 0.00048 -0.00002
N8 -0.00038 -0.00060 0.00002
N9 -0.00004 -0.00007 0.00013
N10 -0.00772 -0.00002 0.00020
N11 -0.00104 0.00059 -0.00002
N12 0.00044 0.00051 -0.00005
Se1 -0.01393 0.00016 0.00028
Se2 -0.00008 0.00001 0.00003
Se3 -0.00002 -0.00004 -0.00001
Yb1 0.00411 -0.00004 -0.00001
Yb2 -0.00002 -0.00003 0.00010
Yb3 -0.00344 0.00007 -0.00006
Yb4 -0.00005 0.00009 -0.00006
Pb1 -0.00002 0.00002 0.00000
Pb2 -0.00002 -0.00004 0.00001
Pb3 0.02130 -0.00013 -0.00034

Pb3 moved by 0.00000 0.01500 0.00003; energy -112022.812981
N1 0.00053 -0.00069 -0.00002
N2 0.00030 -0.00083 -0.00030
N3 -0.00003 -0.00002 -0.00009
N4 0.00007 0.00001 -0.00060
N5 -0.00040 0.00068 0.00002
N6 -0.00039 -0.00046 0.00002
N7 0.00047 0.00048 -0.00002
N8 -0.00038 -0.00060 0.00002
N9 -0.00002 -0.00012 0.00009
N10 0.00005 0.01110 0.00136
N11 -0.00042 0.00028 0.00039
N12 0.00044 0.00051 -0.00007
Se1 0.00005 -0.00519 -0.00036
Se2 -0.00003 0.00003 0.00009
Se3 -0.00002 -0.00004 -0.00002
Yb1 -0.00008 0.02260 0.00176
Yb2 -0.00004 -0.00001 0.00010
Yb3 -0.00004 0.00042 -0.00020
Yb4 -0.00005 0.00010 -0.00005
Pb1 -0.00003 -0.00011 0.00005
Pb2 -0.00003 -0.00004 0.00002
Pb3 0.00002 -0.02812 -0.00219

Pb3 moved by 0.00000 -0.01500 -0.00003; energy -112022.812983
N1 0.00053 -0.00069 -0.00002
N2 0.00058 -0.00044 0.00020
N3 -0.00003 -0.00001 -0.00009
N4 0.00000 0.00015 0.00013
N5 -0.00040 0.00068 0.00002
N6 -0.00040 -0.00046 0.00002
N7 0.00047 0.00048 -0.00002
N8 -0.00038 -0.00060 0.00001
N9 -0.00002 -0.00002 0.00016
N10 -0.00001 -0.01105 -0.00083
N11 -0.00060 0.00084 -0.00027
N12 0.00043 0.00050 -0.00004
Se1 0.00003 0.00605 0.00034
Se2 -0.00003 -0.00002 -0.00001
Se3 -0.00002 -0.00004 0.00000
Yb1 0.00002 -0.02271 -0.00020
Yb2 -0.00004 -0.00004 0.00010
Yb3 -0.00003 -0.00029 -0.00021
Yb4 -0.00005 0.00008 -0.00007
Pb1 -0.00003 0.00014 -0.00002
Pb2 -0.00003 -0.00004 0.00001
Pb3 -0.00003 0.02746 0.00079

Pb3 moved by 0.00021 0.00132 0.01494; energy -112022.812490
N1 0.00052 -0.00067 -0.00002
N2 -0.00274 0.00184 0.00166
N3 -0.00007 -0.00001 -0.00297
N4 0.00007 0.00040 0.00230
N5 -0.00039 0.00066 0.00001
N6 -0.00010 -0.00011 -0.00003
N7 0.00017 0.00013 -0.00009
N8 -0.00037 -0.00056 -0.00005
N9 -0.00006 -0.00008 -0.00250
N10 0.00069 0.00180 0.04862
N11 0.00269 -0.00192 0.00175
N12 0.00043 0.00047 -0.00011
Se1 0.00028 -0.00033 0.01678
Se2 -0.00006 0.00002 -0.00226
Se3 -0.00003 -0.00004 -0.00133
Yb1 0.00012 0.00240 0.01168
Yb2 -0.00001 -0.00002 0.00232
Yb3 0.00014 -0.00024 0.01224
Yb4 -0.00003 0.00009 0.00193
Pb1 -0.00001 0.00001 0.00200
Pb2 0.00001 -0.00004 0.00226
Pb3 -0.00129 -0.00382 -0.09419

Pb3 moved by -0.00021 -0.00132 -0.01494; energy -112022.812513
N1 0.00055 -0.00071 -0.00002
N2 0.00375 -0.00322 -0.00184
N3 0.00001 -0.00001 0.00277
N4 0.00001 -0.00024 -0.00254
N5 -0.00042 0.00070 0.00002
N6 -0.00070 -0.00082 0.00007
N7 0.00078 0.00083 0.00005
N8 -0.00039 -0.00064 0.00008
N9 0.00001 -0.00006 0.00275
N10 -0.00059 -0.00176 -0.04403
N11 -0.00386 0.00314 -0.00171
N12 0.00045 0.00054 0.00001
Se1 -0.00020 0.00053 -0.01665
Se2 0.00000 -0.00001 0.00230
Se3 0.00000 -0.00004 0.00131
Yb1 -0.00021 -0.00232 -0.01142
Yb2 -0.00007 -0.00004 -0.00213
Yb3 -0.00020 0.00036 -0.01228
Yb4 -0.00008 0.00009 -0.00204
Pb1 -0.00006 0.00002 -0.00198
Pb2 -0.00006 -0.00003 -0.00222
Pb3 0.00123 0.00365 0.08948
```

The force constants are Φ(iα, jβ) = −ΔF(jβ)/Δu(iα), with the forces at rest taken off. In the first cell the force on N1 changes by -0.73693 eV/Å along its shift, so its spring that way is 0.73693/0.015 = 49.129 eV/Å² from this one sense. The two senses are averaged, and symmetry supplies the other atoms.

An exact Φ is symmetric, and each row sums to zero over the atoms, since moving the whole crystal costs nothing. The raw one is asymmetric by 0.0058 eV/Å² in root mean square and 0.088 at most, and its sums miss zero by up to 0.0021. Both faults were taken out. That repair, weighted by the masses and applied to a mode's eigenvector, measures the mode's noise, which is taken as no less than the root-mean-square asymmetry divided by the mode's mean mass, weighted by the squared displacements. For the lowest mode its size is 0.000387 eV/Å²/amu, which is worth 521.47 × √0.000387 = 10.3 cm⁻¹. A mode whose frequency is under its own noise can't be told from zero.

Each site's own block of Φ gives the springs that hold it when all other atoms stand still, and the frequencies at which it would rattle alone:

| Site | Atoms | Principal springs (eV/Å²) | Lone frequencies (cm⁻¹) |
| --- | --- | --- | --- |
| N1 | 1 | 0.19 0.29 149.89 | 62 75 1706 |
| N2 | 1 | 0.25 0.34 148.08 | 69 82 1696 |
| N3 | 1 | 7.54 8.26 12.64 | 383 400 495 |
| N4 | 1 | 5.84 7.87 9.26 | 337 391 424 |
| N5 | 1 | 0.20 0.29 149.89 | 62 75 1706 |
| N6 | 1 | 0.24 0.34 148.10 | 68 82 1696 |
| N7 | 1 | 0.26 0.35 148.06 | 71 82 1695 |
| N8 | 1 | 0.20 0.29 149.88 | 62 75 1706 |
| N9 | 1 | 6.49 7.91 10.86 | 355 392 459 |
| N10 | 1 | 8.18 9.70 11.27 | 398 434 468 |
| N11 | 1 | 0.25 0.36 148.04 | 70 83 1695 |
| N12 | 1 | 0.20 0.29 149.89 | 62 75 1706 |
| Se1 | 1 | 0.72 2.22 4.26 | 50 88 121 |
| Se2 | 1 | 2.52 2.70 8.13 | 93 96 167 |
| Se3 | 1 | 1.43 2.52 4.49 | 70 93 124 |
| Yb1 | 1 | 8.89 12.64 13.32 | 118 141 145 |
| Yb2 | 1 | 9.80 10.59 12.38 | 124 129 139 |
| Yb3 | 1 | 9.06 12.79 13.42 | 119 142 145 |
| Yb4 | 1 | 9.00 11.98 12.68 | 119 137 141 |
| Pb1 | 1 | 1.36 3.87 5.01 | 42 71 81 |
| Pb2 | 1 | 1.51 1.98 7.23 | 45 51 97 |
| Pb3 | 1 | 1.42 1.85 6.14 | 43 49 90 |

### The modes

Dividing Φ by the square roots of the two masses gives the dynamical matrix, whose eigenvalues are the squared frequencies. Three are the crystal's rigid translations, which leaves 63 optical modes. The matrix was first split by the point group's representations, so that each mode has a label however close two frequencies lie. By symmetry the optical modes are 63A, allowed in both Raman and infrared spectra.

For the highest mode the eigenvalue is 21.4025 eV/Å²/amu, and 521.47 × √21.4025 = 2412.5 cm⁻¹. These are transverse frequencies, without the field of a long polar wave. The number of atoms that take part is the inverse of the sum of the squares of their shares of the kinetic energy.

| Mode | cm⁻¹ | THz | Symmetry | Allowed in | Atoms taking part | Kinetic energy and motion |
| --- | --- | --- | --- | --- | --- | --- |
| 1 | 8.6 | 0.26 | A | Raman and infrared | 9.1 | N 92%; shifts N₂ groups |
| 2 | 11.2 | 0.34 | A | Raman and infrared | 9.0 | Yb 42%, Pb 37% |
| 3 | 19.7 | 0.59 | A | Raman and infrared | 8.5 | N 93%; shifts N₂ groups |
| 4 | 21.2 | 0.64 | A | Raman and infrared | 8.4 | Yb 41%, Pb 39% |
| 5 | 22.8 | 0.68 | A | Raman and infrared | 8.0 | N 90%; shifts N₂ groups |
| 6 | 30.4 | 0.91 | A | Raman and infrared | 8.8 | N 91%; shifts N₂ groups |
| 7 | 32.0 | 0.96 | A | Raman and infrared | 6.7 | N 94%; shifts N₂ groups |
| 8 | 36.3 | 1.09 | A | Raman and infrared | 2.9 | Pb 85% |
| 9 | 39.0 | 1.17 | A | Raman and infrared | 3.7 | Se 48%, N 31%, Pb 20% |
| 10 | 40.3 | 1.21 | A | Raman and infrared | 8.7 | Pb 41%, Yb 33% |
| 11 | 42.6 | 1.28 | A | Raman and infrared | 7.2 | N 40%, Pb 28%, Se 17% |
| 12 | 43.3 | 1.30 | A | Raman and infrared | 7.5 | N 49%, Pb 30%, Yb 17% |
| 13 | 44.8 | 1.34 | A | Raman and infrared | 8.8 | N 81%; shifts N₂ groups |
| 14 | 49.2 | 1.48 | A | Raman and infrared | 4.4 | Pb 51%, Yb 44% |
| 15 | 50.3 | 1.51 | A | Raman and infrared | 3.0 | Pb 81%, Se 18% |
| 16 | 57.8 | 1.73 | A | Raman and infrared | 4.6 | N 99%; turns N₂ groups |
| 17 | 61.0 | 1.83 | A | Raman and infrared | 9.1 | N 89%; shifts N₂ groups |
| 18 | 61.8 | 1.85 | A | Raman and infrared | 2.7 | Se 61%, Pb 22% |
| 19 | 62.8 | 1.88 | A | Raman and infrared | 6.9 | N 92%; shifts N₂ groups |
| 20 | 64.6 | 1.94 | A | Raman and infrared | 7.4 | N 97%; shifts N₂ groups |
| 21 | 70.5 | 2.11 | A | Raman and infrared | 4.2 | Yb 48%, Pb 32%, Se 17% |
| 22 | 72.3 | 2.17 | A | Raman and infrared | 7.8 | N 98%; turns N₂ groups |
| 23 | 75.5 | 2.26 | A | Raman and infrared | 8.4 | N 74%, Pb 23%; turns N₂ groups |
| 24 | 76.6 | 2.30 | A | Raman and infrared | 5.4 | Yb 52%, Se 24%, Pb 19% |
| 25 | 77.8 | 2.33 | A | Raman and infrared | 4.8 | Pb 55%, N 37% |
| 26 | 83.0 | 2.49 | A | Raman and infrared | 7.3 | N 85%; shifts N₂ groups |
| 27 | 87.5 | 2.62 | A | Raman and infrared | 8.8 | N 92%; turns N₂ groups |
| 28 | 90.6 | 2.72 | A | Raman and infrared | 1.8 | Se 76% |
| 29 | 92.6 | 2.77 | A | Raman and infrared | 6.2 | N 99%; turns N₂ groups |
| 30 | 94.9 | 2.85 | A | Raman and infrared | 5.5 | N 54%, Se 39% |
| 31 | 95.7 | 2.87 | A | Raman and infrared | 7.8 | N 68%, Se 25%; turns N₂ groups |
| 32 | 96.0 | 2.88 | A | Raman and infrared | 8.1 | N 89%; turns N₂ groups |
| 33 | 96.9 | 2.90 | A | Raman and infrared | 7.4 | N 76% |
| 34 | 97.1 | 2.91 | A | Raman and infrared | 6.1 | N 82%; turns N₂ groups |
| 35 | 98.6 | 2.95 | A | Raman and infrared | 1.4 | Se 90% |
| 36 | 99.5 | 2.98 | A | Raman and infrared | 8.8 | Se 39%, Yb 38% |
| 37 | 101.2 | 3.03 | A | Raman and infrared | 3.5 | Pb 53%, Yb 20% |
| 38 | 102.4 | 3.07 | A | Raman and infrared | 1.8 | Se 68%, Pb 31% |
| 39 | 107.6 | 3.23 | A | Raman and infrared | 5.5 | Pb 39%, Yb 34%, Se 23% |
| 40 | 124.1 | 3.72 | A | Raman and infrared | 3.5 | Yb 70% |
| 41 | 144.7 | 4.34 | A | Raman and infrared | 2.1 | Yb 99% |
| 42 | 147.6 | 4.42 | A | Raman and infrared | 4.6 | Yb 50%, Se 48% |
| 43 | 148.0 | 4.44 | A | Raman and infrared | 2.1 | Yb 99% |
| 44 | 149.4 | 4.48 | A | Raman and infrared | 4.6 | Yb 56%, Se 43% |
| 45 | 163.4 | 4.90 | A | Raman and infrared | 2.1 | Yb 98% |
| 46 | 169.0 | 5.07 | A | Raman and infrared | 2.0 | Yb 99% |
| 47 | 183.7 | 5.51 | A | Raman and infrared | 1.8 | Se 74%, Yb 24% |
| 48 | 304.0 | 9.11 | A | Raman and infrared | 1.8 | N 94%; stretches Yb–N |
| 49 | 323.6 | 9.70 | A | Raman and infrared | 2.0 | N 96%; stretches Yb–N |
| 50 | 375.6 | 11.26 | A | Raman and infrared | 3.7 | N 95%; stretches Yb–N |
| 51 | 381.7 | 11.44 | A | Raman and infrared | 3.4 | N 95%; stretches Yb–N |
| 52 | 406.8 | 12.20 | A | Raman and infrared | 1.7 | N 98%; stretches Yb–N |
| 53 | 416.0 | 12.47 | A | Raman and infrared | 1.9 | N 100%; stretches Yb–N |
| 54 | 422.7 | 12.67 | A | Raman and infrared | 2.0 | N 100%; stretches Yb–N |
| 55 | 430.6 | 12.91 | A | Raman and infrared | 1.6 | N 100%; stretches Yb–N |
| 56 | 441.7 | 13.24 | A | Raman and infrared | 1.8 | N 98%; stretches Pb–N |
| 57 | 456.9 | 13.70 | A | Raman and infrared | 1.6 | N 98%; stretches Yb–N |
| 58 | 496.5 | 14.88 | A | Raman and infrared | 2.0 | N 95%; stretches Pb–N and Yb–N |
| 59 | 527.7 | 15.82 | A | Raman and infrared | 2.1 | N 95%; stretches Pb–N and Yb–N |
| 60 | 2397.3 | 71.87 | A | Raman and infrared | 2.3 | N 100%; stretches N–N |
| 61 | 2397.5 | 71.87 | A | Raman and infrared | 2.3 | N 100%; stretches N–N |
| 62 | 2411.3 | 72.29 | A | Raman and infrared | 4.0 | N 100%; stretches N–N |
| 63 | 2412.5 | 72.32 | A | Raman and infrared | 4.0 | N 100%; stretches N–N |

The mode at 9 cm⁻¹ (A) can't be told from zero, as the noise in the force constants is worth up to 11 cm⁻¹ there.

The eigenvectors of the lowest and highest modes follow, weighted by mass and of unit length, with one partner of any degenerate set:

| Atom | 9 cm⁻¹ (A) | 11 cm⁻¹ (A) | 20 cm⁻¹ (A) | 2411 cm⁻¹ (A) | 2412 cm⁻¹ (A) |
| --- | --- | --- | --- | --- | --- |
| N1 | -0.010 -0.366 -0.001 | 0.009 0.032 -0.023 | -0.367 -0.071 -0.055 | -0.285 0.407 0.006 | 0.288 -0.411 -0.006 |
| N2 | -0.039 -0.299 -0.043 | -0.092 0.011 -0.003 | -0.243 0.177 0.007 | 0.014 -0.015 0.000 | 0.013 -0.014 0.000 |
| N3 | 0.006 0.022 0.000 | 0.081 -0.002 -0.001 | 0.018 -0.009 0.000 | 0.000 0.000 0.000 | 0.000 0.000 0.000 |
| N4 | -0.006 0.021 0.000 | -0.107 -0.001 0.001 | 0.033 0.007 0.000 | 0.000 0.000 0.000 | 0.000 0.000 0.000 |
| N5 | -0.007 -0.365 0.002 | 0.009 0.032 0.023 | -0.367 -0.073 0.066 | 0.285 -0.407 -0.006 | -0.288 0.411 0.006 |
| N6 | 0.016 -0.333 0.028 | 0.056 0.012 0.005 | -0.212 -0.164 0.014 | -0.014 -0.015 0.000 | 0.013 0.014 0.000 |
| N7 | 0.008 -0.326 -0.025 | 0.056 0.012 -0.006 | -0.214 -0.162 -0.007 | 0.014 0.015 0.000 | -0.013 -0.014 0.000 |
| N8 | -0.005 -0.357 -0.003 | -0.049 0.032 0.023 | -0.383 0.099 -0.043 | 0.289 0.411 -0.004 | 0.286 0.407 -0.004 |
| N9 | 0.006 0.024 0.000 | 0.082 -0.002 -0.001 | 0.019 -0.007 0.000 | 0.000 0.000 0.000 | 0.000 0.000 0.000 |
| N10 | -0.006 0.019 0.001 | -0.108 -0.001 0.001 | 0.033 0.010 -0.001 | 0.000 0.000 0.000 | 0.000 0.000 0.000 |
| N11 | -0.032 -0.296 0.039 | -0.092 0.011 0.006 | -0.244 0.176 0.000 | -0.014 0.015 0.001 | -0.013 0.014 0.001 |
| N12 | -0.006 -0.356 0.001 | -0.051 0.033 -0.021 | -0.377 0.096 0.054 | -0.289 -0.411 0.004 | -0.286 -0.407 0.004 |
| Se1 | -0.015 -0.027 -0.001 | -0.268 0.000 0.004 | 0.059 0.066 -0.001 | 0.000 0.000 0.000 | 0.000 0.000 0.000 |
| Se2 | 0.010 0.056 0.000 | 0.136 -0.004 -0.002 | 0.059 -0.011 -0.001 | 0.000 0.000 0.000 | 0.000 0.000 0.000 |
| Se3 | 0.015 0.033 -0.001 | 0.198 -0.003 -0.003 | 0.020 -0.031 -0.001 | 0.000 0.000 0.000 | 0.000 0.000 0.000 |
| Yb1 | -0.020 0.078 0.000 | -0.369 -0.005 0.005 | 0.122 0.028 -0.001 | 0.000 0.000 0.000 | 0.000 0.000 0.000 |
| Yb2 | 0.020 0.085 0.000 | 0.291 -0.006 -0.004 | 0.067 -0.028 -0.001 | 0.000 0.000 0.000 | 0.000 0.000 0.000 |
| Yb3 | -0.018 0.079 0.001 | -0.343 -0.005 0.005 | 0.117 0.028 -0.002 | 0.000 0.000 0.000 | 0.000 0.000 0.000 |
| Yb4 | 0.020 0.085 -0.001 | 0.291 -0.006 -0.004 | 0.070 -0.029 -0.002 | 0.000 0.000 0.000 | 0.000 0.000 0.000 |
| Pb1 | 0.017 0.092 0.000 | 0.246 -0.006 -0.003 | 0.115 -0.016 -0.002 | 0.000 0.000 0.000 | 0.000 0.000 0.000 |
| Pb2 | 0.019 0.115 0.001 | 0.334 -0.007 -0.005 | -0.007 -0.028 0.000 | 0.000 0.000 0.000 | 0.000 0.000 0.000 |
| Pb3 | -0.024 0.136 0.000 | -0.449 -0.008 0.006 | 0.062 0.010 0.000 | 0.000 0.000 0.000 | 0.000 0.000 0.000 |

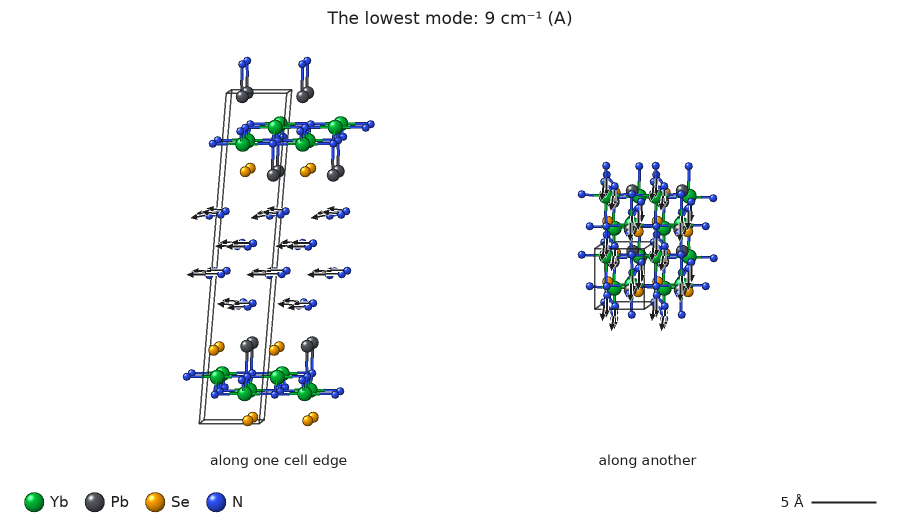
The lowest mode of polymorph S40 of Yb4Pb3Se3N12, at 9 cm⁻¹ (A). Its kinetic energy and motion: N 92%; shifts N₂ groups. The arrows give the atoms' displacements, much enlarged and seen along two edges of the cell. Those under 15% of the largest are left out.

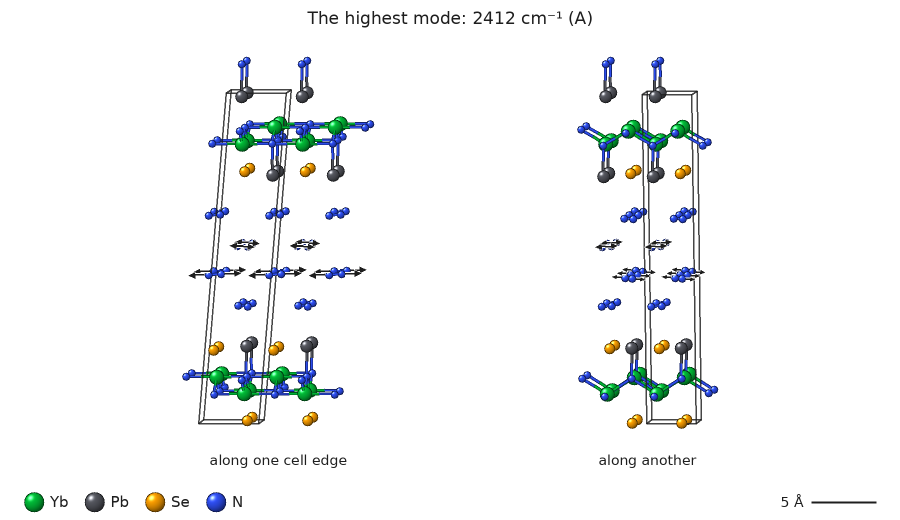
The highest mode of polymorph S40 of Yb4Pb3Se3N12, at 2412 cm⁻¹ (A). Its kinetic energy and motion: N 100%; stretches N–N. The arrows give the atoms' displacements, much enlarged and seen along two edges of the cell. Those under 15% of the largest are left out.

### Convergence and error bars

To test the settings, a mode was frozen in, by 0.03 Å for the atom that moves most, in both senses. The table has its normal coordinate Q in Å √amu, and the returned forces projected on it, in eV/(Å √amu). The frequency is 521.47 times the root of (F₋ − F₊)/2Q.

| Mode | k-mesh | Cutoff (eV) | Q | F₊ | F₋ | cm⁻¹ |
| --- | --- | --- | --- | --- | --- | --- |
| 39 cm⁻¹ (A) | 9×8×2 | 500 | 0.38702 | -0.002544 | 0.002036 | 40.11 |
| 39 cm⁻¹ (A) | 14×11×2 | 500 | 0.38702 | -0.002547 | 0.002034 | 40.12 |
| 39 cm⁻¹ (A) | 9×8×2 | 650 | 0.38702 | -0.002654 | 0.002128 | 40.98 |
| 2412 cm⁻¹ (A) | 9×8×2 | 500 | 0.22361 | -4.930519 | 4.899430 | 2444.80 |
| 2412 cm⁻¹ (A) | 14×11×2 | 500 | 0.22361 | -4.930526 | 4.899437 | 2444.81 |
| 2412 cm⁻¹ (A) | 9×8×2 | 650 | 0.22361 | -4.916073 | 4.885278 | 2441.25 |

So the mode at 39 cm⁻¹ (A) moves by 0.01 for the finer mesh, 0.87 for the higher cutoff, 1.14 for freezing the mode in place of single atoms and 1.11 for the noise in the force constants, which add in quadrature to ±1.9 cm⁻¹.

So the mode at 2412 cm⁻¹ (A) moves by 0.00 for the finer mesh, 3.56 for the higher cutoff, 32.33 for freezing the mode in place of single atoms and 0.36 for the noise in the force constants, which add in quadrature to ±32.6 cm⁻¹.

A frozen mode moves its atoms further than the force constants' step does, so in a stiff bond the change from freezing it is largely that longer step's anharmonicity, and overstates the error.

The error bars are numerical, and rounded up. They leave out the functional's own error, which is usually the larger, and all effects of temperature.

### Against the learned potential

The search kept no frequencies for this cell, so they can't be compared.


```
Our DFT code, r²SCAN+rVV10+U with spin, the search for a lower electronic state: 22 atoms (P1 at rest), 5×4×1 k-points, 500 eV, 166 s on one NVIDIA H100 GPU
Our DFT code, r²SCAN+rVV10+U with spin, a relaxation of the cell and the atoms: 22 atoms (P1 at rest), 9×8×2 k-points, 500 eV, 44.9 min on one NVIDIA H100 GPU
Our DFT code, r²SCAN+rVV10+U with spin, the forces and stress at rest: 22 atoms (P1 at rest), 9×8×2 k-points, 500 eV, 34 s on one NVIDIA H100 GPU
Our DFT code, r²SCAN+rVV10+U with spin, the forces of a displaced cell: 22 atoms (P1 at rest), 9×8×2 k-points, 500 eV, 33 s (median of 132 runs) on one NVIDIA H100 GPU
Our DFT code, r²SCAN+rVV10+U with spin, the forces of a frozen mode: 22 atoms (P1 at rest), 9×8×2 k-points, 500 eV, 31 s (median of 4 runs) on one NVIDIA H100 GPU
Our DFT code, r²SCAN+rVV10+U with spin, the forces of a frozen mode: 22 atoms (P1 at rest), 14×11×2 k-points, 500 eV, 60 s (median of 4 runs) on one NVIDIA H100 GPU
Our DFT code, r²SCAN+rVV10+U with spin, the forces of a frozen mode: 22 atoms (P1 at rest), 9×8×2 k-points, 650 eV, 51 s (median of 4 runs) on one NVIDIA H100 GPU
```

### Limits

Only Γ was calculated, so these modes say nothing of distortions that enlarge the cell. They are harmonic, at 0 K.

Further known sources of error: the size of the finite steps or strains.

## Permittivity and Born charges: polymorph S40 of Yb4Pb3Se3N12

### The electrons' response

A steady field polarises the electrons while the nuclei stay where they are. Density-functional perturbation theory gives that response, local fields included, here in HSE06 in our DFT code, starting from a mesh of 7×6×1 k-points. The cell is the one that was relaxed for the vibrations, in r²SCAN+rVV10 with a Hubbard U of 5.48 eV on Yb, and the axes are its Cartesian ones. The gap in this run is 0.69 eV. Our DFT code warns that this mesh is coarse for a field, which can put ε∞ off by several percent.

It printed the following, with the sites numbered from 0 in the order N1, N2, N3, N4, N5, N6, N7, N8, N9, N10, N11, N12, Se1, Se2, Se3, Yb1, Yb2, Yb3, Yb4, Pb1, Pb2, Pb3.

```
  ε∞ (high-frequency dielectric tensor):
        7.307481     0.001116    -0.063425
        0.000915     8.249807     0.006016
       -0.063134     0.006012     2.888870
  Born effective charges Z* (e; rows j = field, columns β = displacement):
    site 0:
        -0.00060    0.00445    0.00085
         0.00538    0.00011    0.00019
        -0.00253    0.00145    0.00051
    site 1:
        -0.01867    0.00685    0.02988
         0.00526    0.00276   -0.03763
         0.08591   -0.11382   -0.02649
    site 2:
        -3.64925   -0.00016    0.03086
        -0.00226   -4.21099   -0.08993
         0.03056   -0.00896   -1.42502
    site 3:
        -4.60278   -0.00817    0.04563
        -0.00144   -4.05573   -0.02309
         0.04637    0.00430   -1.23909
    site 4:
        -0.00065    0.00463   -0.00083
         0.00505    0.00081   -0.00050
         0.00234   -0.00218    0.00056
    site 5:
        -0.02059   -0.00915    0.02611
        -0.00562    0.00198    0.03667
         0.07989    0.10434   -0.02429
    site 6:
        -0.01512    0.00005   -0.02761
        -0.00483    0.00093   -0.03739
        -0.08137   -0.10310   -0.03377
    site 7:
        -0.00063   -0.00448    0.00006
        -0.00541    0.00007   -0.00195
        -0.00578   -0.00644    0.00059
    site 8:
        -3.61070    0.00003    0.03095
         0.00035   -4.27340   -0.02239
         0.02963   -0.00528   -1.48308
    site 9:
        -3.46800    0.00488    0.03263
         0.00161   -3.95345    0.07419
         0.03017   -0.01182   -1.25581
    site 10:
        -0.01608    0.00132   -0.03020
         0.00617   -0.00054    0.03864
        -0.08657    0.11299   -0.03339
    site 11:
        -0.00065   -0.00458   -0.00010
        -0.00507    0.00086    0.00229
         0.00539    0.00729    0.00063
    site 12:
        -4.74729   -0.00542    0.05285
        -0.00300   -5.89829   -0.09523
         0.05640   -0.01157   -0.63612
    site 13:
        -4.03615    0.00019    0.04349
        -0.00006   -4.33499   -0.01089
         0.04468   -0.00723   -0.76019
    site 14:
        -4.53398    0.00985    0.05347
         0.00071   -5.44757    0.05445
         0.05442   -0.00985   -0.66718
    site 15:
         5.05111   -0.00207   -0.05338
         0.00156    3.45644    0.02347
        -0.05538    0.01045    0.88517
    site 16:
         4.39836   -0.00013   -0.04492
         0.00007    4.10607    0.03540
        -0.04498    0.01179    1.12994
    site 17:
         3.18011    0.00314   -0.03051
         0.00045    4.43642    0.00875
        -0.02950   -0.00408    1.02988
    site 18:
         4.58229    0.00007   -0.04865
        -0.00098    3.80586   -0.00064
        -0.04924    0.00618    1.02044
    site 19:
         3.91614   -0.00003   -0.03698
         0.00015    4.44474    0.01732
        -0.03654    0.00289    1.29324
    site 20:
         3.74262   -0.00535   -0.03531
         0.00694    5.79564    0.01320
        -0.03576    0.00815    1.12686
    site 21:
         3.85050    0.00407   -0.03830
        -0.00503    6.12227    0.01507
        -0.03810    0.01452    1.09661
  Z* charge neutrality: 3.136e-4 e pre-enforcement
```

The electronic permittivity ε∞, averaged over the crystal's symmetry, is:

```
 7.3075   0.0010  -0.0633
 0.0010   8.2498   0.0060
-0.0633   0.0060   2.8889
```

The principal values of the electronic permittivity ε∞ are 2.888, 7.308 and 8.250, with a mean of 6.149. Their square roots, 1.699, 2.703 and 2.872, are the refractive indices well below the gap and above the vibrations.

The log of the vibrations tells of the spins and the U.

With spin, this code has no perturbation theory for an electric field in r²SCAN, so that is in the hybrid HSE06, without a U, on the same structure and in the same spin order.

### Born charges

A Born charge Z*(αβ) is the dipole along α that appears for each Å that the atom moves along β, which is also the force along β in a field along α. The charges have to sum to zero over the cell. Our DFT code's raw ones missed that by 0.00031 e, which it took off itself. The printed tensors come to the following in e, for one atom of each site:

| Site | Atoms | Mean | Principal values of the symmetric part |
| --- | --- | --- | --- |
| N1 | 1 | 0.000 | -0.01 0.00 0.00 |
| N2 | 1 | -0.014 | -0.11 -0.01 0.08 |
| N3 | 1 | -3.095 | -4.21 -3.65 -1.42 |
| N4 | 1 | -3.299 | -4.60 -4.06 -1.24 |
| N5 | 1 | 0.000 | -0.01 0.00 0.01 |
| N6 | 1 | -0.014 | -0.11 -0.01 0.07 |
| N7 | 1 | -0.016 | -0.11 -0.01 0.07 |
| N8 | 1 | 0.000 | -0.01 0.00 0.01 |
| N9 | 1 | -3.122 | -4.27 -3.61 -1.48 |
| N10 | 1 | -2.892 | -3.95 -3.47 -1.26 |
| N11 | 1 | -0.017 | -0.12 -0.01 0.08 |
| N12 | 1 | 0.000 | -0.01 0.00 0.01 |
| Se1 | 1 | -3.761 | -5.90 -4.75 -0.63 |
| Se2 | 1 | -3.044 | -4.34 -4.04 -0.76 |
| Se3 | 1 | -3.550 | -5.45 -4.53 -0.67 |
| Yb1 | 1 | 3.131 | 0.88 3.46 5.05 |
| Yb2 | 1 | 3.211 | 1.13 4.11 4.40 |
| Yb3 | 1 | 2.882 | 1.03 3.18 4.44 |
| Yb4 | 1 | 3.136 | 1.02 3.81 4.58 |
| Pb1 | 1 | 3.218 | 1.29 3.92 4.44 |
| Pb2 | 1 | 3.555 | 1.13 3.74 5.80 |
| Pb3 | 1 | 3.690 | 1.10 3.85 6.12 |

The mean Born charges are -1.04 on N (nominally -3), -3.45 on Se (nominally +4), +3.09 on Yb (nominally +3) and +3.49 on Pb (nominally +4). A Born charge differs from the ion's own charge because electrons shift along the bonds as their lengths change. The nominal charges are only those assumed for the formula, and needn't be the ions' own.

### The lattice's part

In a slow field the ions move too, along the modes that were calculated for the vibrations at Γ. A mode with the mass-weighted eigenvector e has the dipole p(α) = Σ Z*(αβ) e(β)/√m, summed over the atoms, and adds 4π(e²/4πε₀) p(α) p(β)/(V ω²) to the permittivity, where e²/4πε₀ = 14.400 eV Å.

For the mode that adds most, at 39 cm⁻¹ (A), |p|² is 0.48849 e²/amu, ω² is 0.00558 eV/Å²/amu and V is 468.17 Å³. So it adds 4π × 14.400 × 0.48849/(468.17 × 0.00558) = 33.812 to the trace, or 11.271 to the mean. All the real modes that carry a dipole follow.

| cm⁻¹ | Symmetry | Dipole p (e/√amu) | Δε xx | yy | zz | yz | xz | xy | Mean |
| --- | --- | --- | --- | --- | --- | --- | --- | --- | --- |
| 11.2 | A | 0.0625 -0.0044 -0.0009 | 3.283 | 0.016 | 0.001 | 0.003 | -0.046 | -0.232 | 1.100 |
| 19.7 | A | -0.0027 -0.0318 0.0003 | 0.002 | 0.274 | 0.000 | -0.002 | 0.000 | 0.023 | 0.092 |
| 21.2 | A | 0.0000 -0.0196 0.0003 | 0.000 | 0.090 | 0.000 | -0.001 | 0.000 | 0.000 | 0.030 |
| 22.8 | A | 0.0005 -0.1148 -0.0002 | 0.000 | 2.673 | 0.000 | 0.005 | 0.000 | -0.011 | 0.891 |
| 30.4 | A | -0.0317 0.0667 0.0007 | 0.114 | 0.507 | 0.000 | 0.005 | -0.002 | -0.241 | 0.207 |
| 32.0 | A | 0.0003 -0.0250 0.0081 | 0.000 | 0.064 | 0.007 | -0.021 | 0.000 | -0.001 | 0.024 |
| 36.3 | A | -0.0368 -0.0435 0.0007 | 0.108 | 0.151 | 0.000 | -0.002 | -0.002 | 0.128 | 0.086 |
| 39.0 | A | -0.0129 -0.6988 -0.0042 | 0.011 | 33.799 | 0.001 | 0.203 | 0.004 | 0.623 | 11.271 |
| 40.3 | A | -0.0028 -0.0608 0.0141 | 0.000 | 0.239 | 0.013 | -0.056 | -0.003 | 0.011 | 0.084 |
| 42.6 | A | -0.0783 0.3834 0.0013 | 0.355 | 8.515 | 0.000 | 0.028 | -0.006 | -1.739 | 2.957 |
| 43.3 | A | -0.1050 -0.1744 0.0010 | 0.617 | 1.702 | 0.000 | -0.010 | -0.006 | 1.025 | 0.773 |
| 44.8 | A | -0.0042 -0.1143 0.0012 | 0.001 | 0.685 | 0.000 | -0.007 | 0.000 | 0.025 | 0.229 |
| 49.2 | A | 0.1601 -0.0054 -0.0025 | 1.112 | 0.001 | 0.000 | 0.001 | -0.017 | -0.037 | 0.371 |
| 50.3 | A | -0.0051 -0.2684 -0.0003 | 0.001 | 2.997 | 0.000 | 0.003 | 0.000 | 0.057 | 1.000 |
| 57.8 | A | -0.0002 -0.0060 -0.0028 | 0.000 | 0.001 | 0.000 | 0.001 | 0.000 | 0.000 | 0.000 |
| 61.0 | A | 0.0005 0.1440 0.0067 | 0.000 | 0.586 | 0.001 | 0.027 | 0.000 | 0.002 | 0.196 |
| 61.8 | A | -0.0026 0.6921 0.0012 | 0.000 | 13.202 | 0.000 | 0.024 | 0.000 | -0.050 | 4.401 |
| 62.8 | A | -0.0037 -0.2303 0.0006 | 0.000 | 1.411 | 0.000 | -0.003 | 0.000 | 0.023 | 0.471 |
| 64.6 | A | -0.0284 -0.0925 -0.0008 | 0.020 | 0.216 | 0.000 | 0.002 | 0.001 | 0.066 | 0.079 |
| 70.5 | A | -0.0017 0.0770 0.0011 | 0.000 | 0.126 | 0.000 | 0.002 | 0.000 | -0.003 | 0.042 |
| 72.3 | A | -0.0095 0.0329 -0.0003 | 0.002 | 0.022 | 0.000 | 0.000 | 0.000 | -0.006 | 0.008 |
| 75.5 | A | -0.0001 -0.0455 -0.0209 | 0.000 | 0.038 | 0.008 | 0.017 | 0.000 | 0.000 | 0.015 |
| 76.6 | A | 0.0012 0.3879 0.0072 | 0.000 | 2.694 | 0.001 | 0.050 | 0.000 | 0.008 | 0.898 |
| 77.8 | A | -0.0011 -0.0820 0.0333 | 0.000 | 0.117 | 0.019 | -0.047 | -0.001 | 0.002 | 0.045 |
| 83.0 | A | 0.0135 -0.0009 0.0090 | 0.003 | 0.000 | 0.001 | 0.000 | 0.002 | 0.000 | 0.001 |
| 87.5 | A | -0.2294 0.0068 0.0024 | 0.722 | 0.001 | 0.000 | 0.000 | -0.008 | -0.021 | 0.241 |
| 90.6 | A | -0.5281 -0.0064 0.0073 | 3.571 | 0.001 | 0.001 | -0.001 | -0.049 | 0.044 | 1.191 |
| 92.6 | A | 0.0499 0.0043 -0.0012 | 0.030 | 0.000 | 0.000 | 0.000 | -0.001 | 0.003 | 0.010 |
| 94.9 | A | -0.5737 0.0026 0.0096 | 3.838 | 0.000 | 0.001 | 0.000 | -0.064 | -0.017 | 1.280 |
| 95.7 | A | 0.3311 -0.0034 0.0000 | 1.259 | 0.000 | 0.000 | 0.000 | 0.000 | -0.013 | 0.420 |
| 96.0 | A | 0.0711 -0.0142 -0.0054 | 0.058 | 0.002 | 0.000 | 0.001 | -0.004 | -0.011 | 0.020 |
| 96.9 | A | -0.2814 -0.0005 0.0086 | 0.887 | 0.000 | 0.001 | 0.000 | -0.027 | 0.002 | 0.296 |
| 97.1 | A | 0.3180 0.0005 0.0000 | 1.127 | 0.000 | 0.000 | 0.000 | 0.000 | 0.002 | 0.376 |
| 98.6 | A | -0.5071 -0.0026 0.0074 | 2.782 | 0.000 | 0.001 | 0.000 | -0.041 | 0.014 | 0.928 |
| 99.5 | A | 0.0019 0.0313 -0.0796 | 0.000 | 0.010 | 0.067 | -0.026 | -0.002 | 0.001 | 0.026 |
| 101.2 | A | 0.0008 -0.0080 0.0807 | 0.000 | 0.001 | 0.067 | -0.007 | 0.001 | 0.000 | 0.022 |
| 102.4 | A | -0.0005 0.6158 0.0060 | 0.000 | 3.804 | 0.000 | 0.037 | 0.000 | -0.003 | 1.268 |
| 107.6 | A | -0.0008 0.0055 -0.0729 | 0.000 | 0.000 | 0.048 | -0.004 | 0.001 | 0.000 | 0.016 |
| 124.1 | A | 0.0011 0.0052 0.0307 | 0.000 | 0.000 | 0.006 | 0.001 | 0.000 | 0.000 | 0.002 |
| 144.7 | A | -0.0175 -0.0001 0.0002 | 0.002 | 0.000 | 0.000 | 0.000 | 0.000 | 0.000 | 0.001 |
| 147.6 | A | -0.0038 0.0080 -0.0717 | 0.000 | 0.000 | 0.025 | -0.003 | 0.001 | 0.000 | 0.008 |
| 148.0 | A | -0.1444 -0.0003 0.0032 | 0.100 | 0.000 | 0.000 | 0.000 | -0.002 | 0.000 | 0.033 |
| 149.4 | A | -0.0007 0.0024 -0.0102 | 0.000 | 0.000 | 0.000 | 0.000 | 0.000 | 0.000 | 0.000 |
| 163.4 | A | -0.0004 -0.1597 0.0000 | 0.000 | 0.100 | 0.000 | 0.000 | 0.000 | 0.000 | 0.033 |
| 169.0 | A | 0.0000 -0.0349 -0.0011 | 0.000 | 0.004 | 0.000 | 0.000 | 0.000 | 0.000 | 0.001 |
| 183.7 | A | -0.0012 0.0004 -0.0741 | 0.000 | 0.000 | 0.017 | 0.000 | 0.000 | 0.000 | 0.006 |
| 304.0 | A | -0.0003 -1.5929 0.0001 | 0.000 | 2.887 | 0.000 | 0.000 | 0.000 | 0.001 | 0.962 |
| 323.6 | A | 0.0016 1.4358 0.0094 | 0.000 | 2.069 | 0.000 | 0.014 | 0.000 | 0.002 | 0.690 |
| 375.6 | A | 0.1244 -0.0012 -0.0018 | 0.012 | 0.000 | 0.000 | 0.000 | 0.000 | 0.000 | 0.004 |
| 381.7 | A | -2.0652 0.0004 0.0283 | 3.077 | 0.000 | 0.001 | 0.000 | -0.042 | -0.001 | 1.026 |
| 406.8 | A | -0.0023 -0.0074 -0.1376 | 0.000 | 0.000 | 0.012 | 0.001 | 0.000 | 0.000 | 0.004 |
| 416.0 | A | -0.0039 0.2498 0.0019 | 0.000 | 0.038 | 0.000 | 0.000 | 0.000 | -0.001 | 0.013 |
| 422.7 | A | -0.1055 -0.0015 0.0016 | 0.007 | 0.000 | 0.000 | 0.000 | 0.000 | 0.000 | 0.002 |
| 430.6 | A | -0.0020 -0.3653 -0.0165 | 0.000 | 0.076 | 0.000 | 0.003 | 0.000 | 0.000 | 0.025 |
| 441.7 | A | 0.0018 -0.0223 0.1313 | 0.000 | 0.000 | 0.009 | -0.002 | 0.000 | 0.000 | 0.003 |
| 456.9 | A | 0.2814 -0.0005 -0.0035 | 0.040 | 0.000 | 0.000 | 0.000 | 0.000 | 0.000 | 0.013 |
| 496.5 | A | -0.0069 0.0143 -0.5856 | 0.000 | 0.000 | 0.146 | -0.004 | 0.002 | 0.000 | 0.049 |
| 527.7 | A | 0.0056 0.0075 0.4180 | 0.000 | 0.000 | 0.066 | 0.001 | 0.001 | 0.000 | 0.022 |
| 2397.3 | A | -0.0018 -0.0003 0.0642 | 0.000 | 0.000 | 0.000 | 0.000 | 0.000 | 0.000 | 0.000 |
| 2397.5 | A | 0.0017 0.0001 -0.0343 | 0.000 | 0.000 | 0.000 | 0.000 | 0.000 | 0.000 | 0.000 |
| 2411.3 | A | 0.0000 -0.0002 -0.0015 | 0.000 | 0.000 | 0.000 | 0.000 | 0.000 | 0.000 | 0.000 |
| 2412.5 | A | -0.0001 0.0000 -0.0003 | 0.000 | 0.000 | 0.000 | 0.000 | 0.000 | 0.000 | 0.000 |

The mode at 9 cm⁻¹ (A) can't be told from zero, as the noise in the force constants is worth up to 11 cm⁻¹ there.

Since a mode that carries a dipole isn't safely real, the harmonic static permittivity isn't defined. ε∞ and the real modes alone give a mean of 40.41.

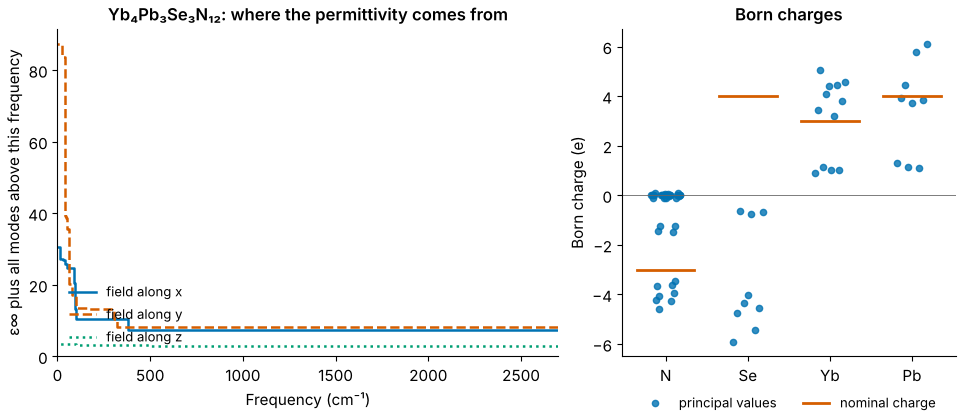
Left: the diagonal entries of the permittivity of polymorph S40 of Yb4Pb3Se3N12, as ε∞ plus what each real polar mode adds, summed from the highest mode down. Modes that aren't safely real are left out, so they don't reach a static value. Right: the three principal values of the Born charge of each site, by element.

### Longitudinal modes

A long longitudinal wave of polarisation carries its own field, which stiffens it. For a wave along the unit vector q, the dynamical matrix gains 4π(e²/4πε₀) (q·p)(q·p)′/(V q·ε∞·q) between any two polar modes. The table has the polar modes' frequencies in cm⁻¹, in order, without that field and for waves along each axis. A row needn't be one mode throughout, since the field mixes them.

| No field | q along x | q along y | q along z |
| --- | --- | --- | --- |
| 8.6 | 8.6 | 9.3 | 8.6 |
| 11.2 | 11.8 | 11.2 | 11.2 |
| 19.7 | 19.7 | 19.7 | 19.7 |
| 21.2 | 21.2 | 21.2 | 21.2 |
| 22.8 | 22.8 | 23.0 | 22.8 |
| 30.4 | 30.4 | 30.4 | 30.4 |
| 32.0 | 32.0 | 32.0 | 32.0 |
| 36.3 | 36.3 | 36.3 | 36.3 |
| 39.0 | 39.0 | 40.3 | 39.0 |
| 40.3 | 40.3 | 41.5 | 40.4 |
| 42.6 | 42.7 | 43.2 | 42.6 |
| 43.3 | 43.8 | 44.7 | 43.3 |
| 44.8 | 44.8 | 48.4 | 44.8 |
| 49.2 | 50.2 | 49.2 | 49.2 |
| 50.3 | 50.3 | 53.3 | 50.3 |
| 57.8 | 57.8 | 57.8 | 57.8 |
| 61.0 | 61.0 | 61.0 | 61.0 |
| 61.8 | 61.8 | 62.7 | 61.8 |
| 62.8 | 62.8 | 64.5 | 62.8 |
| 64.6 | 64.6 | 70.4 | 64.6 |
| 70.5 | 70.5 | 72.3 | 70.5 |
| 72.3 | 72.3 | 73.8 | 72.3 |
| 75.5 | 75.5 | 75.5 | 75.6 |
| 76.6 | 76.6 | 77.7 | 76.6 |
| 77.8 | 77.8 | 83.0 | 78.0 |
| 83.0 | 83.0 | 87.5 | 83.0 |
| 87.5 | 87.8 | 90.6 | 87.5 |
| 90.6 | 91.9 | 91.3 | 90.6 |
| 92.6 | 92.6 | 92.6 | 92.6 |
| 94.9 | 95.4 | 94.9 | 95.0 |
| 95.7 | 96.0 | 95.7 | 95.7 |
| 96.0 | 96.4 | 96.0 | 96.0 |
| 96.9 | 97.0 | 96.9 | 96.9 |
| 97.1 | 97.9 | 97.1 | 97.1 |
| 98.6 | 99.5 | 98.6 | 98.6 |
| 99.5 | 101.2 | 99.5 | 100.0 |
| 101.2 | 102.4 | 101.2 | 102.3 |
| 102.4 | 107.6 | 107.6 | 102.5 |
| 107.6 | 124.1 | 124.1 | 108.7 |
| 124.1 | 141.0 | 137.2 | 124.3 |
| 144.7 | 144.7 | 144.7 | 144.7 |
| 147.6 | 147.6 | 147.6 | 148.0 |
| 148.0 | 149.4 | 148.0 | 148.2 |
| 149.4 | 152.2 | 149.4 | 149.4 |
| 163.4 | 163.4 | 164.7 | 163.4 |
| 169.0 | 169.0 | 169.1 | 169.0 |
| 183.7 | 183.7 | 183.7 | 184.2 |
| 304.0 | 304.0 | 314.1 | 304.0 |
| 323.6 | 323.6 | 375.6 | 323.6 |
| 375.6 | 375.6 | 381.7 | 375.6 |
| 381.7 | 406.8 | 399.1 | 381.7 |
| 406.8 | 416.0 | 406.8 | 407.5 |
| 416.0 | 422.5 | 419.4 | 416.0 |
| 422.7 | 430.6 | 422.7 | 422.7 |
| 430.6 | 441.7 | 439.6 | 430.6 |
| 441.7 | 450.1 | 441.8 | 442.3 |
| 456.9 | 470.2 | 456.9 | 456.9 |
| 496.5 | 496.5 | 496.5 | 506.3 |
| 527.7 | 527.7 | 527.7 | 536.5 |
| 2397.3 | 2397.3 | 2397.3 | 2397.3 |
| 2397.5 | 2397.5 | 2397.5 | 2397.5 |
| 2411.3 | 2411.3 | 2411.3 | 2411.3 |
| 2412.5 | 2412.5 | 2412.5 | 2412.5 |

Over all directions the highest polar vibration reaches 2412 cm⁻¹, against 2412 without the field.

### Error bars

The response was calculated again on the same structure on a mesh of 5×4×1, to see how much rests on the k-points. That run printed:

```
  ε∞ (high-frequency dielectric tensor):
        7.119065     0.001013    -0.060439
        0.000283     7.863450     0.005284
       -0.058901     0.005279     2.887262
  Born effective charges Z* (e; rows j = field, columns β = displacement):
    site 0:
        -0.00060    0.00444    0.00087
         0.00539    0.00010    0.00016
        -0.00245    0.00133    0.00050
    site 1:
        -0.01790    0.00630    0.03068
         0.00487    0.00316   -0.03781
         0.08645   -0.11497   -0.02658
    site 2:
        -3.65699   -0.00015    0.02955
        -0.00220   -4.20519   -0.08814
         0.03068   -0.00837   -1.42602
    site 3:
        -4.64674   -0.02515    0.04300
        -0.00137   -4.05771   -0.02255
         0.04653    0.00372   -1.24495
    site 4:
        -0.00064    0.00463   -0.00085
         0.00505    0.00081   -0.00046
         0.00226   -0.00206    0.00056
    site 5:
        -0.02046   -0.00907    0.02587
        -0.00555    0.00196    0.03664
         0.07975    0.10458   -0.02445
    site 6:
        -0.01507    0.00002   -0.02739
        -0.00474    0.00114   -0.03735
        -0.08123   -0.10332   -0.03381
    site 7:
        -0.00062   -0.00448    0.00004
        -0.00542    0.00008   -0.00198
        -0.00586   -0.00658    0.00058
    site 8:
        -3.62245   -0.00024    0.03093
         0.00032   -4.27213   -0.02215
         0.02987   -0.00502   -1.48635
    site 9:
        -3.48837    0.01413    0.03447
         0.00154   -3.95779    0.07236
         0.03027   -0.01227   -1.25564
    site 10:
        -0.01651    0.00192   -0.03077
         0.00639   -0.00066    0.03867
        -0.08716    0.11417   -0.03344
    site 11:
        -0.00064   -0.00457   -0.00008
        -0.00507    0.00086    0.00233
         0.00547    0.00742    0.00062
    site 12:
        -4.80202    0.00254    0.04538
        -0.00268   -5.86856   -0.09046
         0.05645   -0.01143   -0.63757
    site 13:
        -4.05153    0.00090    0.04088
        -0.00009   -4.31944   -0.01064
         0.04460   -0.00749   -0.76812
    site 14:
        -4.53994    0.00977    0.05333
         0.00041   -5.43091    0.05174
         0.05444   -0.00985   -0.66918
    site 15:
         5.15866   -0.00419   -0.04636
         0.00144    3.45580    0.02470
        -0.05550    0.01082    0.88490
    site 16:
         4.40641    0.00004   -0.04268
         0.00005    4.10260    0.03385
        -0.04512    0.01130    1.13061
    site 17:
         3.20378    0.00897   -0.03218
         0.00055    4.43919    0.00828
        -0.02969   -0.00354    1.03396
    site 18:
         4.59745    0.00009   -0.04732
        -0.00088    3.80131   -0.00223
        -0.04947    0.00566    1.01908
    site 19:
         3.91813   -0.00034   -0.03408
         0.00012    4.43212    0.01744
        -0.03652    0.00340    1.30709
    site 20:
         3.74526   -0.00529   -0.03465
         0.00698    5.77805    0.01633
        -0.03574    0.00812    1.12934
    site 21:
         3.85077   -0.00027   -0.03867
        -0.00510    6.09521    0.01128
        -0.03804    0.01438    1.09888
  Z* charge neutrality: 2.785e-4 e pre-enforcement
```

Its mean ε∞ is 5.9566, and its Born charges differ from the first run's by at most 0.108 e. Our DFT code warns that this run's mesh is coarse for a field.

The mean of ε∞ is 6.15 ± 0.20. Worked out again, it changes by 0.192 with the field's response from the other k-mesh.

By our DFT code's own warning the response is unsettled on its k-mesh, so the true error from the mesh may be several times these bars.

The error bars are numerical, and rounded up. They leave out the functional's own error, which is usually the larger, and all effects of temperature.


```
Our DFT code, HSE06 with spin, ε∞ and the Born charges: 22 atoms (P1 at rest), 5×4×1 k-points, 500 eV, 22.9 min on one NVIDIA H100 GPU
Our DFT code, HSE06 with spin, ε∞ and the Born charges on the finer mesh: 22 atoms (P1 at rest), 7×6×1 k-points, 500 eV, 25.6 min on one NVIDIA H100 GPU
```

### Limits

The static value is harmonic, at 0 K and fixed cell shape, and leaves out any conduction by ions or electrons.

Further known sources of error: the mesh of k-points or wave vectors.

## Piezoelectricity, polarisation and second harmonics: polymorph S40 of Yb4Pb3Se3N12

### Strained cells

The point group 1 has no inversion centre, so a strain can polarise the crystal. The relaxed cell was strained in each of the six ways, in both senses, with the atoms held at their fractional places. Each cell gave its polarisation as a Berry phase, its stress and its forces, in r²SCAN+rVV10 with a Hubbard U of 5.48 eV on Yb in our DFT code, on a mesh of 10×9×2 k-points. Shears are engineering strains, and a positive stress is a tension. The phases are along the cell's three vectors, in cycles, and only their changes mean anything. For each cell our DFT code printed the axis, the mesh, and the electronic, ionic and total phases, and returned the stress in GPa, as xx, yy, zz, yz, xz and xy, and the forces in eV/Å:

```
strain xx +1%
b1 10×9×2 0.85324259 113.14755089 114.00079348
b2 10×9×2 0.06978515 129.99192466 130.06170982
b3 10×9×2 0.15116809 121.85110137 122.00226947
stress 1.4625 1.0352 0.3157 0.0021 -0.0108 -0.0041
N1 -0.30481 0.43386 0.00667
N2 -0.49712 0.53832 0.01732
N3 -0.00219 0.00158 -0.06350
N4 -0.00344 0.00044 -0.08619
N5 0.30494 -0.43387 -0.00643
N6 0.47457 0.52926 -0.01252
N7 -0.47452 -0.52909 0.01121
N8 0.30756 0.43579 -0.00470
N9 0.00214 -0.00098 0.05678
N10 0.00206 0.00064 0.08208
N11 0.49705 -0.53827 -0.01663
N12 -0.30750 -0.43588 0.00441
Se1 0.00130 -0.00236 0.02372
Se2 0.00121 0.00062 0.03061
Se3 -0.00148 -0.00251 -0.03105
Yb1 0.00379 -0.00052 0.09962
Yb2 0.00358 0.00027 0.08563
Yb3 -0.00413 -0.00013 -0.12362
Yb4 -0.00355 -0.00051 -0.08454
Pb1 0.00052 -0.00066 0.00828
Pb2 -0.00054 0.00204 -0.01450
Pb3 0.00055 0.00192 0.01734

strain xx -1%
b1 10×9×2 0.85283634 113.14755089 114.00038722
b2 10×9×2 0.07239907 129.99192466 130.06432374
b3 10×9×2 0.15037422 121.85110137 122.00147560
stress -1.5458 -1.0838 -0.3373 -0.0018 0.0148 0.0039
N1 0.30723 -0.44647 -0.00689
N2 0.50744 -0.56145 -0.01810
N3 0.00273 -0.00174 0.07335
N4 0.00413 -0.00029 0.09556
N5 -0.30711 0.44646 0.00663
N6 -0.48356 -0.55079 0.01303
N7 0.48367 0.55064 -0.01169
N8 -0.30975 -0.44837 0.00485
N9 -0.00275 0.00096 -0.06449
N10 -0.00261 -0.00073 -0.09276
N11 -0.50751 0.56124 0.01745
N12 0.30982 0.44827 -0.00463
Se1 -0.00139 0.00266 -0.02764
Se2 -0.00142 -0.00066 -0.03342
Se3 0.00160 0.00254 0.03397
Yb1 -0.00442 0.00052 -0.10836
Yb2 -0.00414 -0.00028 -0.09437
Yb3 0.00475 0.00019 0.13539
Yb4 0.00389 0.00066 0.09135
Pb1 -0.00058 0.00079 -0.00717
Pb2 0.00049 -0.00225 0.01345
Pb3 -0.00052 -0.00196 -0.01554

strain yy +1%
b1 10×9×2 0.85305271 113.14755089 114.00060360
b2 10×9×2 0.07136989 129.99192466 130.06329455
b3 10×9×2 0.15058591 121.85110137 122.00168728
stress 1.0213 2.1730 0.3140 0.0031 -0.0137 0.0034
N1 -0.60926 0.87875 0.01294
N2 -0.57658 0.63286 0.01903
N3 0.00010 -0.00642 0.01094
N4 0.00009 0.00481 0.00250
N5 0.60938 -0.87875 -0.01325
N6 0.58269 0.65862 -0.01358
N7 -0.58255 -0.65867 0.01547
N8 0.60957 0.87536 -0.00882
N9 0.00000 0.00598 -0.00048
N10 -0.00013 0.00080 -0.01168
N11 0.57648 -0.63294 -0.02028
N12 -0.60951 -0.87545 0.00916
Se1 0.00005 -0.00787 -0.00028
Se2 -0.00032 0.00073 -0.02157
Se3 -0.00003 -0.00702 0.00008
Yb1 0.00041 -0.00137 0.03511
Yb2 0.00050 -0.00867 0.03963
Yb3 -0.00090 -0.00469 -0.06335
Yb4 -0.00051 0.00853 -0.03277
Pb1 0.00056 -0.00091 0.04389
Pb2 -0.00112 0.00797 -0.07871
Pb3 0.00104 0.00836 0.07601

strain yy -1%
b1 10×9×2 0.85303055 113.14755089 114.00058144
b2 10×9×2 0.07079403 129.99192466 130.06271869
b3 10×9×2 0.15095331 121.85110137 122.00205469
stress -1.0989 -2.3451 -0.3168 -0.0032 0.0190 -0.0044
N1 0.64966 -0.91824 -0.01382
N2 0.60626 -0.65248 -0.02002
N3 -0.00018 0.00719 -0.00977
N4 -0.00004 -0.00512 -0.00454
N5 -0.64953 0.91823 0.01414
N6 -0.61354 -0.67974 0.01429
N7 0.61356 0.67982 -0.01634
N8 -0.64955 -0.91433 0.00942
N9 -0.00001 -0.00687 0.00093
N10 0.00019 -0.00088 0.01291
N11 -0.60631 0.65241 0.02149
N12 0.64961 0.91425 -0.00986
Se1 0.00001 0.00826 -0.00091
Se2 0.00027 -0.00081 0.02185
Se3 -0.00001 0.00721 -0.00011
Yb1 -0.00054 0.00137 -0.03806
Yb2 -0.00059 0.00959 -0.04228
Yb3 0.00091 0.00523 0.06846
Yb4 0.00040 -0.00938 0.03369
Pb1 -0.00064 0.00102 -0.04491
Pb2 0.00108 -0.00827 0.07923
Pb3 -0.00103 -0.00850 -0.07579

strain zz +1%
b1 10×9×2 0.85282524 113.14755089 114.00037613
b2 10×9×2 0.07171936 129.99192466 130.06364402
b3 10×9×2 0.15048847 121.85110137 122.00158984
stress 0.3123 0.3113 0.8284 -0.0023 0.0011 -0.0005
N1 0.00138 -0.00293 -0.00014
N2 -0.00633 0.00441 0.00326
N3 0.00135 0.00183 -0.00077
N4 0.00147 -0.00191 -0.06632
N5 -0.00127 0.00292 0.00007
N6 0.00540 0.00422 -0.00334
N7 -0.00534 -0.00424 -0.00360
N8 -0.00129 -0.00295 0.00009
N9 -0.00111 -0.00209 0.03327
N10 -0.00122 -0.00048 -0.00852
N11 0.00627 -0.00458 0.00349
N12 0.00136 0.00287 -0.00008
Se1 0.00015 -0.00074 0.07381
Se2 -0.00133 -0.00066 -0.03108
Se3 -0.00004 0.00061 -0.07373
Yb1 -0.00256 0.00039 0.00443
Yb2 -0.00257 -0.00172 -0.00197
Yb3 0.00277 0.00022 0.01046
Yb4 0.00255 0.00078 0.00890
Pb1 0.00063 0.00007 0.07545
Pb2 -0.00165 0.00154 -0.13824
Pb3 0.00135 0.00241 0.11455

strain zz -1%
b1 10×9×2 0.85327195 113.14755089 114.00082283
b2 10×9×2 0.07045376 129.99192466 130.06237842
b3 10×9×2 0.15106895 121.85110137 122.00217033
stress -0.3406 -0.3197 -0.8925 0.0030 0.0032 -0.0001
N1 -0.00038 0.00174 0.00011
N2 0.00759 -0.00594 -0.00388
N3 -0.00176 -0.00195 -0.00903
N4 -0.00154 0.00230 0.06660
N5 0.00054 -0.00175 -0.00004
N6 -0.00646 -0.00540 0.00394
N7 0.00655 0.00545 0.00419
N8 0.00060 0.00194 -0.00007
N9 0.00140 0.00207 -0.02565
N10 0.00155 0.00046 0.01836
N11 -0.00767 0.00596 -0.00393
N12 -0.00055 -0.00203 -0.00002
Se1 -0.00001 0.00081 -0.08181
Se2 0.00155 0.00074 0.03651
Se3 -0.00009 -0.00096 0.08080
Yb1 0.00257 -0.00046 0.00016
Yb2 0.00262 0.00184 0.00402
Yb3 -0.00320 -0.00024 -0.02104
Yb4 -0.00281 -0.00070 -0.01335
Pb1 -0.00084 -0.00005 -0.08297
Pb2 0.00181 -0.00153 0.15153
Pb3 -0.00148 -0.00233 -0.12445

strain yz +2%
b1 10×9×2 0.85285962 113.14755089 114.00041050
b2 10×9×2 0.06549330 129.99192466 130.05741796
b3 10×9×2 0.15075582 121.85110137 122.00185720
stress 0.0007 0.0092 -0.0008 0.6506 0.0015 -0.0355
N1 -0.02192 0.03089 -0.00528
N2 -0.04057 0.04144 -0.00274
N3 -0.00026 -0.00137 0.00055
N4 0.00001 -0.06667 -0.00226
N5 0.02193 -0.03137 0.00530
N6 -0.02465 -0.02486 -0.00364
N7 0.02512 0.02969 0.00362
N8 -0.01043 -0.01443 -0.00614
N9 0.00022 0.01315 0.00172
N10 0.00009 0.01699 0.00178
N11 0.04089 -0.04551 0.00289
N12 0.01037 0.01492 0.00606
Se1 -0.00050 0.04106 -0.00132
Se2 0.00000 0.01370 -0.00211
Se3 -0.00050 -0.05657 0.00230
Yb1 0.00005 0.12358 0.00110
Yb2 0.00021 0.14235 0.00072
Yb3 -0.00028 -0.17553 -0.00099
Yb4 -0.00046 -0.12104 -0.00610
Pb1 -0.00006 0.05751 -0.00259
Pb2 0.00037 -0.09754 0.00511
Pb3 0.00035 0.10960 0.00202

strain yz -2%
b1 10×9×2 0.85319404 113.14755089 114.00074492
b2 10×9×2 0.07672220 129.99192466 130.06864686
b3 10×9×2 0.15076941 121.85110137 122.00187079
stress -0.0072 -0.0032 0.0096 -0.6503 0.0021 0.0350
N1 0.01641 -0.02299 0.00598
N2 0.03523 -0.03610 0.00379
N3 0.00006 0.00129 -0.00191
N4 -0.00016 0.06692 -0.00109
N5 -0.01617 0.02345 -0.00594
N6 0.03022 0.03080 0.00277
N7 -0.03052 -0.03557 -0.00298
N8 0.01627 0.02250 0.00562
N9 -0.00006 -0.01337 0.00226
N10 0.00010 -0.01708 0.00074
N11 -0.03572 0.04004 -0.00375
N12 -0.01608 -0.02317 -0.00571
Se1 0.00060 -0.04101 -0.00036
Se2 0.00006 -0.01373 0.00351
Se3 0.00040 0.05643 -0.00282
Yb1 0.00028 -0.12353 0.00803
Yb2 0.00008 -0.14227 0.00856
Yb3 -0.00006 0.17555 -0.00126
Yb4 -0.00010 0.12130 -0.00811
Pb1 -0.00012 -0.05745 -0.00150
Pb2 -0.00034 0.09747 -0.00004
Pb3 -0.00039 -0.10952 -0.00581

strain xz +2%
b1 10×9×2 0.86795236 113.14755089 114.01550325
b2 10×9×2 0.07107296 129.99192466 130.06299762
b3 10×9×2 0.15072846 121.85110137 122.00182983
stress -0.0587 -0.0375 -0.0258 0.0002 0.5895 -0.0021
N1 0.01241 -0.01738 0.00311
N2 0.03270 -0.03551 -0.00071
N3 -0.10891 -0.00027 0.00844
N4 -0.18111 -0.00007 0.00796
N5 -0.01202 0.01722 -0.00320
N6 -0.02290 -0.02483 -0.00016
N7 0.02171 0.02526 0.00041
N8 -0.00820 -0.01142 -0.00321
N9 0.11901 0.00004 -0.00611
N10 0.08637 -0.00008 -0.00909
N11 -0.03273 0.03580 0.00059
N12 0.00801 0.01117 0.00324
Se1 0.07190 -0.00022 -0.00849
Se2 0.06702 0.00010 -0.01305
Se3 -0.07982 -0.00042 0.00865
Yb1 0.19292 -0.00005 -0.00413
Yb2 0.18786 -0.00001 -0.00442
Yb3 -0.19944 0.00015 0.01479
Yb4 -0.18473 0.00010 0.00370
Pb1 0.03009 0.00007 0.00212
Pb2 -0.02267 0.00007 -0.00397
Pb3 0.02253 0.00026 0.00353

strain xz -2%
b1 10×9×2 0.83811369 113.14755089 113.98566458
b2 10×9×2 0.07111187 129.99192466 130.06303653
b3 10×9×2 0.15077345 121.85110137 122.00187482
stress -0.0076 0.0277 -0.0216 0.0007 -0.5855 0.0015
N1 -0.01438 0.02071 -0.00287
N2 -0.03651 0.03959 0.00127
N3 0.10828 -0.00021 0.00175
N4 0.18069 0.00021 0.00162
N5 0.01425 -0.02057 0.00288
N6 0.02670 0.02919 -0.00006
N7 -0.02531 -0.02964 0.00048
N8 0.01051 0.01496 0.00307
N9 -0.11849 0.00014 -0.00116
N10 -0.08583 0.00010 -0.00130
N11 0.03637 -0.04006 -0.00152
N12 -0.01019 -0.01489 -0.00309
Se1 -0.07220 0.00022 -0.00910
Se2 -0.06745 0.00016 -0.00711
Se3 0.08013 -0.00012 0.00881
Yb1 -0.19224 0.00012 0.00677
Yb2 -0.18727 -0.00011 0.00569
Yb3 0.19896 0.00001 0.00097
Yb4 0.18394 0.00037 -0.00691
Pb1 -0.03008 0.00001 -0.00106
Pb2 0.02258 -0.00004 0.00257
Pb3 -0.02250 -0.00016 -0.00171

strain xy +2%
b1 10×9×2 0.85074644 113.14755089 113.99829733
b2 10×9×2 0.07110440 129.99192466 130.06302906
b3 10×9×2 0.15064533 121.85110137 122.00174670
stress -0.0440 -0.0739 -0.0026 -0.0355 0.0013 2.3200
N1 0.91083 -1.31163 -0.02020
N2 1.14068 -1.23333 -0.04048
N3 0.00554 0.00010 0.00081
N4 -0.00435 -0.00116 0.00222
N5 -0.91069 1.31162 0.01977
N6 1.03743 1.15092 -0.02704
N7 -1.03711 -1.15075 0.02460
N8 0.85896 1.21373 -0.01282
N9 -0.00489 -0.00002 -0.00002
N10 -0.00517 0.00011 -0.00283
N11 -1.14057 1.23318 0.03891
N12 -0.85887 -1.21384 0.01237
Se1 -0.00724 0.00139 0.00100
Se2 0.00072 -0.00001 0.00098
Se3 -0.00769 -0.00016 -0.00004
Yb1 0.00343 0.00175 -0.00422
Yb2 -0.00895 0.00197 -0.00544
Yb3 0.00525 -0.00224 0.00453
Yb4 0.00857 -0.00165 0.00348
Pb1 -0.00191 0.00100 -0.00125
Pb2 0.00823 -0.00204 0.00360
Pb3 0.00776 0.00106 0.00204

strain xy -2%
b1 10×9×2 0.85536937 113.14755089 114.00292026
b2 10×9×2 0.07111827 129.99192466 130.06304293
b3 10×9×2 0.15088328 121.85110137 122.00198466
stress -0.0280 -0.0893 -0.0018 0.0351 0.0044 -2.3204
N1 -0.85517 1.21355 0.01844
N2 -1.05609 1.13754 0.03722
N3 -0.00547 0.00013 0.00208
N4 0.00466 0.00046 0.00106
N5 0.85528 -1.21357 -0.01798
N6 -1.11933 -1.24770 0.02922
N7 1.11915 1.24757 -0.02777
N8 -0.91481 -1.31177 0.01404
N9 0.00480 -0.00046 -0.00135
N10 0.00513 -0.00035 -0.00171
N11 1.05585 -1.13753 -0.03456
N12 0.91484 1.31170 -0.01370
Se1 0.00728 0.00034 -0.00045
Se2 -0.00083 -0.00032 0.00058
Se3 0.00763 0.00134 -0.00164
Yb1 -0.00387 -0.00151 -0.00336
Yb2 0.00852 -0.00186 -0.00519
Yb3 -0.00500 0.00263 0.00511
Yb4 -0.00836 0.00161 0.00458
Pb1 0.00184 -0.00057 -0.00029
Pb2 -0.00823 0.00096 -0.00124
Pb3 -0.00779 -0.00224 -0.00310
```

A change of one cycle is a polarisation of one electron's charge times that vector over the volume. For the strain xz the phases change by 0.02984, -0.00004, -0.00004 over 4%. Multiplying by the unstrained vectors, dividing by 468.17 Å³ and by the strain, and taking 1 e/Å² as 16.022 C/m² gives 0.099, 0.000, -0.002 C/m² along x, y and z. Here and below a 3×6 matrix has the polarisation along x, y and z as rows and the strains xx, yy, zz, yz, xz and xy as columns. With the atoms held, and averaged over the symmetry, the piezoelectric tensor e in C/m² is:

```
 0.003   0.000  -0.003  -0.001   0.099  -0.015
-0.018   0.003   0.008  -0.045   0.000  -0.001
 0.035  -0.016  -0.026   0.000  -0.002  -0.005
```

The mode at 9 cm⁻¹ (A) can't be told from zero, as the noise in the force constants is worth up to 11 cm⁻¹ there.

The atoms' shifts under a strain go as the inverse of the force constants, so with such a mode they aren't defined, and the relaxed tensor isn't given.

The log of the vibrations tells of the spins and the U.

### Polarisation

The point group 1 is polar. A polarisation has a meaning only against a non-polar reference, and the nearest centrosymmetric arrangement that was found in this cell needs an atom to move by 0.93 Å, so none is given.

### Second harmonics

The second-harmonic coefficients weren't calculated, since third-order perturbation theory was used only without spin.

The error bars are numerical, and rounded up. They leave out the functional's own error, which is usually the larger, and all effects of temperature.


```
Our DFT code, r²SCAN+rVV10+U with spin, the stress and forces of a strained cell: 22 atoms (P1 at rest), 10×9×2 k-points, 500 eV, 116 s (median of 12 runs) on one NVIDIA H100 GPU
```

### Limits

All values are at 0 K, for a single domain.

## Infrared spectrum and reflectivity: polymorph S40 of Yb4Pb3Se3N12

### The lines

A vibration absorbs infrared light if it moves charge. Its dipole p is the sum over the atoms of the Born charge times the mass-weighted eigenvector over the root of the mass. The modes are from r²SCAN+rVV10 with a Hubbard U of 5.48 eV on Yb and the Born charges from HSE06, both in our DFT code. A line's strength, averaged over directions, is 974.88 |p|² in km/mol of cells, with p in e/√amu. For the strongest, at 382 cm⁻¹ (A), that is 974.88 × 4.26567 = 4158.5 km/mol, and the cell holds one formula unit.

The log of the vibrations tells of the spins and the U.

| cm⁻¹ | µm | Symmetry | Strength (km/mol per formula unit) | Share of all (%) | Share along x, y, z (%) | Kinetic energy and motion |
| --- | --- | --- | --- | --- | --- | --- |
| 11.2 | 894.4 | A | 3.83 | 0.0 | 99 0 0 | Yb 42%, Pb 37% |
| 19.7 | 508.4 | A | 0.991 | 0.0 | 1 99 0 | N 93%; shifts N₂ groups |
| 21.2 | 471.2 | A | 0.376 | 0.0 | 0 100 0 | Yb 41%, Pb 39% |
| 22.8 | 439.2 | A | 12.9 | 0.1 | 0 100 0 | N 90%; shifts N₂ groups |
| 30.4 | 329.3 | A | 5.32 | 0.0 | 18 82 0 | N 91%; shifts N₂ groups |
| 32.0 | 312.6 | A | 0.672 | 0.0 | 0 90 10 | N 94%; shifts N₂ groups |
| 36.3 | 275.8 | A | 3.16 | 0.0 | 42 58 0 | Pb 85% |
| 39.0 | 256.6 | A | 476 | 3.8 | 0 100 0 | Se 48%, N 31%, Pb 20% |
| 40.3 | 248.1 | A | 3.81 | 0.0 | 0 95 5 | Pb 41%, Yb 33% |
| 42.6 | 234.8 | A | 149 | 1.2 | 4 96 0 | N 40%, Pb 28%, Se 17% |
| 43.3 | 230.7 | A | 40.4 | 0.3 | 27 73 0 | N 49%, Pb 30%, Yb 17% |
| 44.8 | 223.3 | A | 12.8 | 0.1 | 0 100 0 | N 81%; shifts N₂ groups |
| 49.2 | 203.2 | A | 25.0 | 0.2 | 100 0 0 | Pb 51%, Yb 44% |
| 50.3 | 198.9 | A | 70.3 | 0.6 | 0 100 0 | Pb 81%, Se 18% |
| 57.8 | 172.9 | A | 0.0420 | 0.0 | 0 82 18 | N 99%; turns N₂ groups |
| 61.0 | 164.0 | A | 20.3 | 0.2 | 0 100 0 | N 89%; shifts N₂ groups |
| 61.8 | 161.9 | A | 467 | 3.7 | 0 100 0 | Se 61%, Pb 22% |
| 62.8 | 159.1 | A | 51.7 | 0.4 | 0 100 0 | N 92%; shifts N₂ groups |
| 64.6 | 154.9 | A | 9.13 | 0.1 | 9 91 0 | N 97%; shifts N₂ groups |
| 70.5 | 141.9 | A | 5.79 | 0.0 | 0 100 0 | Yb 48%, Pb 32%, Se 17% |
| 72.3 | 138.3 | A | 1.14 | 0.0 | 8 92 0 | N 98%; turns N₂ groups |
| 75.5 | 132.5 | A | 2.44 | 0.0 | 0 83 17 | N 74%, Pb 23%; turns N₂ groups |
| 76.6 | 130.5 | A | 147 | 1.2 | 0 100 0 | Yb 52%, Se 24%, Pb 19% |
| 77.8 | 128.6 | A | 7.64 | 0.1 | 0 86 14 | Pb 55%, N 37% |
| 83.0 | 120.6 | A | 0.257 | 0.0 | 69 0 31 | N 85%; shifts N₂ groups |
| 87.5 | 114.3 | A | 51.3 | 0.4 | 100 0 0 | N 92%; turns N₂ groups |
| 90.6 | 110.4 | A | 272 | 2.2 | 100 0 0 | Se 76% |
| 92.6 | 108.0 | A | 2.44 | 0.0 | 99 1 0 | N 99%; turns N₂ groups |
| 94.9 | 105.3 | A | 321 | 2.5 | 100 0 0 | N 54%, Se 39% |
| 95.7 | 104.5 | A | 107 | 0.8 | 100 0 0 | N 68%, Se 25%; turns N₂ groups |
| 96.0 | 104.2 | A | 5.15 | 0.0 | 96 4 1 | N 89%; turns N₂ groups |
| 96.9 | 103.2 | A | 77.3 | 0.6 | 100 0 0 | N 76% |
| 97.1 | 103.0 | A | 98.6 | 0.8 | 100 0 0 | N 82%; turns N₂ groups |
| 98.6 | 101.5 | A | 251 | 2.0 | 100 0 0 | Se 90% |
| 99.5 | 100.5 | A | 7.13 | 0.1 | 0 13 87 | Se 39%, Yb 38% |
| 101.2 | 98.8 | A | 6.41 | 0.1 | 0 1 99 | Pb 53%, Yb 20% |
| 102.4 | 97.7 | A | 370 | 2.9 | 0 100 0 | Se 68%, Pb 31% |
| 107.6 | 92.9 | A | 5.21 | 0.0 | 0 1 99 | Pb 39%, Yb 34%, Se 23% |
| 124.1 | 80.6 | A | 0.948 | 0.0 | 0 3 97 | Yb 70% |
| 144.7 | 69.1 | A | 0.300 | 0.0 | 100 0 0 | Yb 99% |
| 147.6 | 67.8 | A | 5.09 | 0.0 | 0 1 99 | Yb 50%, Se 48% |
| 148.0 | 67.5 | A | 20.3 | 0.2 | 100 0 0 | Yb 99% |
| 149.4 | 66.9 | A | 0.107 | 0.0 | 0 5 94 | Yb 56%, Se 43% |
| 163.4 | 61.2 | A | 24.9 | 0.2 | 0 100 0 | Yb 98% |
| 169.0 | 59.2 | A | 1.19 | 0.0 | 0 100 0 | Yb 99% |
| 183.7 | 54.4 | A | 5.35 | 0.0 | 0 0 100 | Se 74%, Yb 24% |
| 304.0 | 32.9 | A | 2474 | 19.6 | 0 100 0 | N 94%; stretches Yb–N |
| 323.6 | 30.9 | A | 2010 | 15.9 | 0 100 0 | N 96%; stretches Yb–N |
| 375.6 | 26.6 | A | 15.1 | 0.1 | 100 0 0 | N 95%; stretches Yb–N |
| 381.7 | 26.2 | A | 4159 | 32.9 | 100 0 0 | N 95%; stretches Yb–N |
| 406.8 | 24.6 | A | 18.5 | 0.1 | 0 0 100 | N 98%; stretches Yb–N |
| 416.0 | 24.0 | A | 60.8 | 0.5 | 0 100 0 | N 100%; stretches Yb–N |
| 422.7 | 23.7 | A | 10.9 | 0.1 | 100 0 0 | N 100%; stretches Yb–N |
| 430.6 | 23.2 | A | 130 | 1.0 | 0 100 0 | N 100%; stretches Yb–N |
| 441.7 | 22.6 | A | 17.3 | 0.1 | 0 3 97 | N 98%; stretches Pb–N |
| 456.9 | 21.9 | A | 77.2 | 0.6 | 100 0 0 | N 98%; stretches Yb–N |
| 496.5 | 20.1 | A | 335 | 2.6 | 0 0 100 | N 95%; stretches Pb–N and Yb–N |
| 527.7 | 18.9 | A | 170 | 1.3 | 0 0 100 | N 95%; stretches Pb–N and Yb–N |
| 2397.3 | 4.2 | A | 4.02 | 0.0 | 0 0 100 | N 100%; stretches N–N |
| 2397.5 | 4.2 | A | 1.15 | 0.0 | 0 0 100 | N 100%; stretches N–N |
| 2411.3 | 4.1 | A | 0.0022 | 0.0 | 0 2 98 | N 100%; stretches N–N |
| 2412.5 | 4.1 | A | 0.0001 | 0.0 | 3 0 97 | N 100%; stretches N–N |

The mode at 9 cm⁻¹ (A) can't be told from zero, as the noise in the force constants is worth up to 11 cm⁻¹ there.

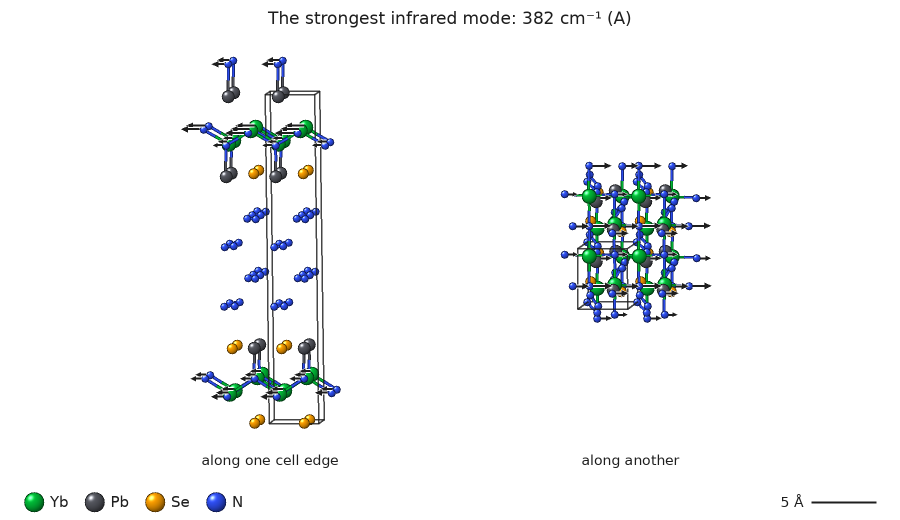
The strongest infrared mode of polymorph S40 of Yb4Pb3Se3N12, at 382 cm⁻¹ (A). Its kinetic energy and motion: N 95%; stretches Yb–N. The arrows give the atoms' displacements, much enlarged and seen along two edges of the cell. Those under 15% of the largest are left out.

### The spectrum

A line's oscillator tensor is S(αβ) = 4π(e²/4πε₀) p(α) p(β)/V, with e²/4πε₀ = 14.400 eV Å and V = 468.17 Å³, times 521.47² to put it in cm⁻². With ε∞, from the permittivity's run, in the last row:

| cm⁻¹ | S xx | yy | zz | yz | xz | xy |
| --- | --- | --- | --- | --- | --- | --- |
| 11.2 | 410 | 2 | 0 | 0 | -6 | -29 |
| 19.7 | 1 | 106 | 0 | -1 | 0 | 9 |
| 21.2 | 0 | 40 | 0 | -1 | 0 | 0 |
| 22.8 | 0 | 1386 | 0 | 3 | 0 | -5 |
| 30.4 | 106 | 468 | 0 | 5 | -2 | -222 |
| 32.0 | 0 | 65 | 7 | -21 | 0 | -1 |
| 36.3 | 142 | 199 | 0 | -3 | -3 | 168 |
| 39.0 | 17 | 51323 | 2 | 308 | 6 | 946 |
| 40.3 | 1 | 389 | 21 | -90 | -4 | 18 |
| 42.6 | 644 | 15448 | 0 | 51 | -10 | -3154 |
| 43.3 | 1159 | 3198 | 0 | -18 | -11 | 1926 |
| 44.8 | 2 | 1374 | 0 | -15 | -1 | 51 |
| 49.2 | 2694 | 3 | 1 | 1 | -42 | -90 |
| 50.3 | 3 | 7573 | 0 | 8 | 0 | 143 |
| 57.8 | 0 | 4 | 1 | 2 | 0 | 0 |
| 61.0 | 0 | 2180 | 5 | 102 | 0 | 8 |
| 61.8 | 1 | 50348 | 0 | 90 | 0 | -191 |
| 62.8 | 1 | 5574 | 0 | -14 | 0 | 90 |
| 64.6 | 85 | 900 | 0 | 8 | 2 | 276 |
| 70.5 | 0 | 624 | 0 | 9 | 0 | -14 |
| 72.3 | 10 | 114 | 0 | -1 | 0 | -33 |
| 75.5 | 0 | 217 | 46 | 100 | 0 | 1 |
| 76.6 | 0 | 15818 | 5 | 293 | 1 | 49 |
| 77.8 | 0 | 707 | 117 | -287 | -4 | 9 |
| 83.0 | 19 | 0 | 9 | -1 | 13 | -1 |
| 87.5 | 5529 | 5 | 1 | 2 | -59 | -164 |
| 90.6 | 29315 | 4 | 6 | -5 | -404 | 357 |
| 92.6 | 261 | 2 | 0 | -1 | -6 | 22 |
| 94.9 | 34596 | 1 | 10 | 3 | -580 | -154 |
| 95.7 | 11525 | 1 | 0 | 0 | 1 | -117 |
| 96.0 | 531 | 21 | 3 | 8 | -41 | -106 |
| 96.9 | 8325 | 0 | 8 | 0 | -253 | 15 |
| 97.1 | 10626 | 0 | 0 | 0 | -1 | 16 |
| 98.6 | 27023 | 1 | 6 | -2 | -395 | 139 |
| 99.5 | 0 | 103 | 665 | -262 | -16 | 6 |
| 101.2 | 0 | 7 | 684 | -68 | 7 | -1 |
| 102.4 | 0 | 39854 | 4 | 390 | 0 | -33 |
| 107.6 | 0 | 3 | 559 | -42 | 6 | 0 |
| 124.1 | 0 | 3 | 99 | 17 | 3 | 1 |
| 144.7 | 32 | 0 | 0 | 0 | 0 | 0 |
| 147.6 | 1 | 7 | 540 | -60 | 28 | -3 |
| 148.0 | 2192 | 0 | 1 | 0 | -48 | 4 |
| 149.4 | 0 | 1 | 11 | -3 | 1 | 0 |
| 163.4 | 0 | 2681 | 0 | 0 | 0 | 7 |
| 169.0 | 0 | 128 | 0 | 4 | 0 | 0 |
| 183.7 | 0 | 0 | 576 | -3 | 9 | 0 |
| 304.0 | 0 | 266687 | 0 | -13 | 0 | 48 |
| 323.6 | 0 | 216660 | 9 | 1422 | 2 | 235 |
| 375.6 | 1627 | 0 | 0 | 0 | -23 | -16 |
| 381.7 | 448250 | 0 | 84 | 1 | -6147 | -76 |
| 406.8 | 1 | 6 | 1990 | 107 | 34 | 2 |
| 416.0 | 2 | 6557 | 0 | 49 | -1 | -101 |
| 422.7 | 1171 | 0 | 0 | 0 | -18 | 16 |
| 430.6 | 0 | 14027 | 28 | 632 | 4 | 79 |
| 441.7 | 0 | 52 | 1812 | -308 | 24 | -4 |
| 456.9 | 8323 | 0 | 1 | 0 | -104 | -14 |
| 496.5 | 5 | 22 | 36042 | -881 | 427 | -10 |
| 527.7 | 3 | 6 | 18364 | 328 | 248 | 4 |
| 2397.3 | 0 | 0 | 433 | -2 | -12 | 0 |
| 2397.5 | 0 | 0 | 124 | 0 | -6 | 0 |
| 2411.3 | 0 | 0 | 0 | 0 | 0 | 0 |
| 2412.5 | 0 | 0 | 0 | 0 | 0 | 0 |
| ε∞ | 7.307 | 8.250 | 2.889 | 0.006 | -0.063 | 0.001 |

Each line is a damped oscillator, which adds S/(ω₀² − ω² − iγω) to ε∞. A harmonic calculation gives no γ, so for drawing and tabulating the curves it is set to 3 cm⁻¹ plus 2% of ω₀, which is a setting and not a result. The peaks' heights rest on that, and their areas don't. With the complex index N = √ε, the reflectivity at normal incidence is |(N − 1)/(N + 1)|² and the absorption coefficient is 4πω Im N, with ω in cm⁻¹. Where a line is strong enough for its longitudinal frequency to lie well above it compared with the damping, the real part of the permittivity along its polarisation is negative over much of the range between the two, so light of that polarisation is strongly reflected there (a reststrahlen band), with a peak reflectivity that depends on the assumed damping. The permittivity has off-diagonal entries, which mix the polarisations, so these curves from its diagonal are approximate.

| cm⁻¹ | ε xx (real, imaginary) | ε yy (real, imaginary) | ε zz (real, imaginary) | Reflectivity along x, y, z (%) | Mean absorption (cm⁻¹) |
| --- | --- | --- | --- | --- | --- |
| 40 | 35.48, 4.64 | -28.44, 310.01 | 3.45, 0.16 | 51.0 85.8 9.0 | 2256 |
| 80 | 60.64, 9.01 | -38.36, 20.38 | 3.47, 0.26 | 59.9 86.6 9.1 | 2360 |
| 120 | -12.94, 2.70 | -9.54, 2.26 | 2.78, 0.14 | 90.0 87.4 6.3 | 3402 |
| 160 | 2.64, 0.57 | 6.85, 1.72 | 2.94, 0.05 | 6.2 20.9 6.9 | 346 |
| 200 | 7.24, 0.23 | 10.99, 0.44 | 2.97, 0.03 | 21.0 28.8 7.1 | 97.1 |
| 240 | 9.69, 0.22 | 16.81, 0.78 | 3.11, 0.01 | 26.4 37.0 7.6 | 133 |
| 280 | 12.11, 0.34 | 32.33, 4.23 | 3.18, 0.01 | 30.7 49.4 7.9 | 495 |
| 320 | 16.29, 0.84 | 16.28, 52.63 | 3.26, 0.02 | 36.4 64.9 8.2 | 6050 |
| 360 | 32.83, 6.35 | -8.61, 1.85 | 3.38, 0.03 | 49.9 88.0 8.7 | 5292 |
| 400 | -22.20, 8.60 | 0.11, 0.75 | 3.70, 0.22 | 86.5 14.4 10.0 | 9084 |
| 440 | -2.30, 1.11 | 0.59, 1.08 | 3.78, 0.42 | 66.6 7.8 10.4 | 4117 |
| 480 | 1.03, 0.42 | 3.29, 0.18 | 5.11, 0.81 | 1.0 8.4 15.3 | 873 |
| 520 | 3.04, 0.18 | 4.46, 0.10 | 2.72, 1.52 | 7.4 12.8 9.3 | 1134 |
| 560 | 4.10, 0.10 | 5.20, 0.07 | 1.82, 0.17 | 11.5 15.2 2.3 | 240 |
| 600 | 4.76, 0.07 | 5.72, 0.05 | 2.32, 0.04 | 13.8 16.8 4.3 | 102 |
| 640 | 5.22, 0.05 | 6.11, 0.04 | 2.50, 0.02 | 15.3 18.0 5.1 | 65.6 |
| 680 | 5.55, 0.04 | 6.41, 0.03 | 2.60, 0.01 | 16.3 18.8 5.5 | 48.0 |
| 720 | 5.81, 0.03 | 6.65, 0.02 | 2.66, 0.01 | 17.1 19.5 5.8 | 37.5 |
| 760 | 6.00, 0.02 | 6.84, 0.02 | 2.70, 0.01 | 17.7 20.0 5.9 | 30.4 |
| 800 | 6.16, 0.02 | 7.00, 0.01 | 2.73, 0.00 | 18.1 20.4 6.1 | 25.4 |
| 840 | 6.29, 0.01 | 7.13, 0.01 | 2.76, 0.00 | 18.5 20.7 6.2 | 21.6 |
| 880 | 6.40, 0.01 | 7.24, 0.01 | 2.77, 0.00 | 18.8 21.0 6.2 | 18.7 |
| 920 | 6.49, 0.01 | 7.33, 0.01 | 2.79, 0.00 | 19.0 21.2 6.3 | 16.3 |
| 960 | 6.57, 0.01 | 7.42, 0.01 | 2.80, 0.00 | 19.2 21.4 6.3 | 14.5 |
| 1000 | 6.63, 0.01 | 7.49, 0.01 | 2.81, 0.00 | 19.4 21.6 6.4 | 12.9 |
| 1040 | 6.69, 0.01 | 7.55, 0.01 | 2.82, 0.00 | 19.6 21.7 6.4 | 11.6 |
| 1080 | 6.74, 0.01 | 7.60, 0.01 | 2.82, 0.00 | 19.7 21.9 6.4 | 10.5 |
| 1120 | 6.78, 0.00 | 7.65, 0.00 | 2.83, 0.00 | 19.8 22.0 6.5 | 9.56 |
| 1160 | 6.82, 0.00 | 7.69, 0.00 | 2.83, 0.00 | 19.9 22.1 6.5 | 8.75 |
| 1200 | 6.86, 0.00 | 7.73, 0.00 | 2.84, 0.00 | 20.0 22.2 6.5 | 8.04 |
| 1240 | 6.89, 0.00 | 7.77, 0.00 | 2.84, 0.00 | 20.1 22.3 6.5 | 7.42 |
| 1280 | 6.92, 0.00 | 7.80, 0.00 | 2.84, 0.00 | 20.2 22.3 6.5 | 6.87 |
| 1320 | 6.94, 0.00 | 7.83, 0.00 | 2.85, 0.00 | 20.2 22.4 6.5 | 6.39 |
| 1360 | 6.96, 0.00 | 7.85, 0.00 | 2.85, 0.00 | 20.3 22.5 6.6 | 5.95 |
| 1400 | 6.98, 0.00 | 7.88, 0.00 | 2.85, 0.00 | 20.3 22.5 6.6 | 5.56 |
| 1440 | 7.00, 0.00 | 7.90, 0.00 | 2.86, 0.00 | 20.4 22.6 6.6 | 5.21 |
| 1480 | 7.02, 0.00 | 7.92, 0.00 | 2.86, 0.00 | 20.4 22.6 6.6 | 4.89 |
| 1520 | 7.04, 0.00 | 7.93, 0.00 | 2.86, 0.00 | 20.5 22.7 6.6 | 4.61 |
| 1560 | 7.05, 0.00 | 7.95, 0.00 | 2.86, 0.00 | 20.5 22.7 6.6 | 4.34 |
| 1600 | 7.06, 0.00 | 7.97, 0.00 | 2.86, 0.00 | 20.5 22.7 6.6 | 4.10 |
| 1640 | 7.08, 0.00 | 7.98, 0.00 | 2.86, 0.00 | 20.6 22.8 6.6 | 3.89 |
| 1680 | 7.09, 0.00 | 7.99, 0.00 | 2.87, 0.00 | 20.6 22.8 6.6 | 3.68 |
| 1720 | 7.10, 0.00 | 8.01, 0.00 | 2.87, 0.00 | 20.6 22.8 6.6 | 3.50 |
| 1760 | 7.11, 0.00 | 8.02, 0.00 | 2.87, 0.00 | 20.7 22.8 6.6 | 3.33 |
| 1800 | 7.12, 0.00 | 8.03, 0.00 | 2.87, 0.00 | 20.7 22.9 6.6 | 3.17 |
| 1840 | 7.13, 0.00 | 8.04, 0.00 | 2.87, 0.00 | 20.7 22.9 6.6 | 3.03 |
| 1880 | 7.13, 0.00 | 8.05, 0.00 | 2.87, 0.00 | 20.7 22.9 6.6 | 2.89 |
| 1920 | 7.14, 0.00 | 8.05, 0.00 | 2.87, 0.00 | 20.7 22.9 6.6 | 2.77 |
| 1960 | 7.15, 0.00 | 8.06, 0.00 | 2.87, 0.00 | 20.8 23.0 6.6 | 2.66 |
| 2000 | 7.15, 0.00 | 8.07, 0.00 | 2.87, 0.00 | 20.8 23.0 6.6 | 2.56 |
| 2040 | 7.16, 0.00 | 8.08, 0.00 | 2.87, 0.00 | 20.8 23.0 6.7 | 2.46 |
| 2080 | 7.17, 0.00 | 8.08, 0.00 | 2.87, 0.00 | 20.8 23.0 6.7 | 2.38 |
| 2120 | 7.17, 0.00 | 8.09, 0.00 | 2.87, 0.00 | 20.8 23.0 6.7 | 2.31 |
| 2160 | 7.18, 0.00 | 8.10, 0.00 | 2.88, 0.00 | 20.8 23.0 6.7 | 2.27 |
| 2200 | 7.18, 0.00 | 8.10, 0.00 | 2.88, 0.00 | 20.8 23.0 6.7 | 2.25 |
| 2240 | 7.19, 0.00 | 8.11, 0.00 | 2.88, 0.00 | 20.9 23.1 6.7 | 2.29 |
| 2280 | 7.19, 0.00 | 8.11, 0.00 | 2.88, 0.00 | 20.9 23.1 6.7 | 2.48 |
| 2320 | 7.19, 0.00 | 8.12, 0.00 | 2.88, 0.00 | 20.9 23.1 6.7 | 3.11 |
| 2360 | 7.20, 0.00 | 8.12, 0.00 | 2.88, 0.00 | 20.9 23.1 6.7 | 6.01 |
| 2400 | 7.20, 0.00 | 8.13, 0.00 | 2.88, 0.00 | 20.9 23.1 6.7 | 15.1 |
| 2440 | 7.21, 0.00 | 8.13, 0.00 | 2.88, 0.00 | 20.9 23.1 6.7 | 5.24 |
| 2480 | 7.21, 0.00 | 8.13, 0.00 | 2.88, 0.00 | 20.9 23.1 6.7 | 2.80 |
| 2520 | 7.21, 0.00 | 8.14, 0.00 | 2.88, 0.00 | 20.9 23.1 6.7 | 2.12 |
| 2560 | 7.22, 0.00 | 8.14, 0.00 | 2.88, 0.00 | 20.9 23.1 6.7 | 1.83 |
| 2600 | 7.22, 0.00 | 8.14, 0.00 | 2.88, 0.00 | 20.9 23.1 6.7 | 1.67 |
| 2640 | 7.22, 0.00 | 8.15, 0.00 | 2.88, 0.00 | 20.9 23.1 6.7 | 1.56 |
| 2680 | 7.22, 0.00 | 8.15, 0.00 | 2.88, 0.00 | 20.9 23.2 6.7 | 1.47 |
| 2720 | 7.23, 0.00 | 8.15, 0.00 | 2.88, 0.00 | 21.0 23.2 6.7 | 1.41 |
| 2760 | 7.23, 0.00 | 8.16, 0.00 | 2.88, 0.00 | 21.0 23.2 6.7 | 1.35 |
| 2800 | 7.23, 0.00 | 8.16, 0.00 | 2.88, 0.00 | 21.0 23.2 6.7 | 1.30 |

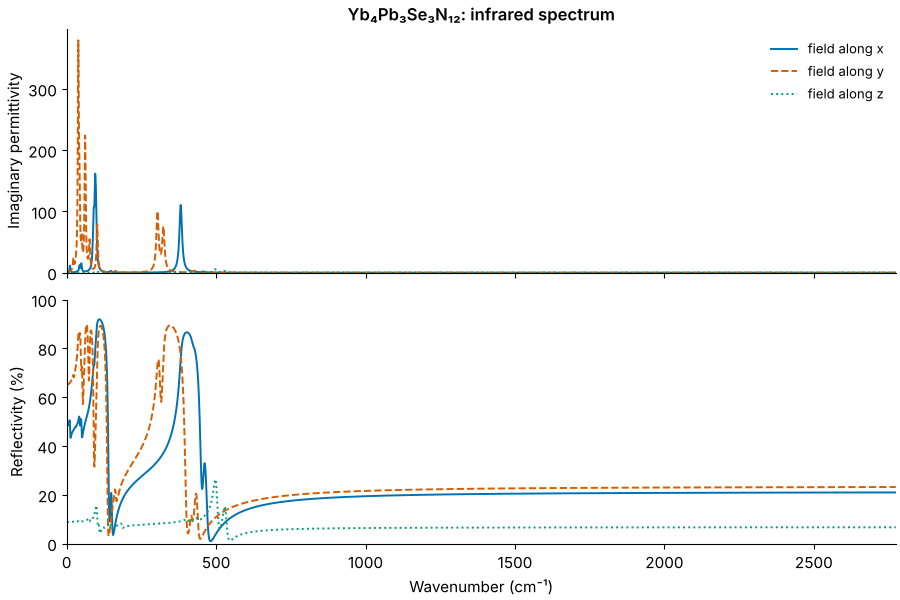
The imaginary permittivity (top) and the reflectivity at normal incidence (bottom) of polymorph S40 of Yb4Pb3Se3N12, for light polarised along each Cartesian axis. Each line has an assumed width of 3 cm⁻¹ plus 2% of its frequency.

Without damping, the widest bands of negative permittivity are 382–450 cm⁻¹ along x; 324–399 cm⁻¹ along y; 497–506 cm⁻¹ along z.

### Error bars

The whole strength is 12631 ± 57 km/mol per formula unit. Worked out again, it changes by 11.1 with every frequency raised by 3.69%, as the tests moved the first frozen mode, with its noise added in quadrature; by 55.4 with the field's response from the other k-mesh. In quadrature those give 56.5.

The error bars are numerical, and rounded up. They leave out the functional's own error, which is usually the larger, and all effects of temperature.

### Limits

Widths are assumed. Overtones, combinations, free carriers and the shifts that a powder's grains cause are left out.

## Phonon polaritons: polymorph S40 of Yb4Pb3Se3N12

The modes are from r²SCAN+rVV10 with a Hubbard U of 5.48 eV on Yb, and the response to a field from HSE06, in our DFT code. The log of the vibrations tells of the spins and the U. The mode at 9 cm⁻¹ (A) can't be told from zero, as the noise in the force constants is worth up to 11 cm⁻¹ there. Such modes are left out below.

Light and a polar vibration of the same frequency mix into a phonon polariton. Its wave vector is k = 2πν√ε(ν), where ε(ν) is ε∞ plus each mode's S/(ν₀² − ν²). The strengths S follow from the Born charges and the modes, and are printed in the log of the infrared spectrum.

With ε∞ of 7.307, 8.250 and 2.889 along x, y and z, and without damping, these give the following. A dash marks a negative permittivity, at which no wave travels. Only the diagonal is used, which is approximate in a crystal of this low symmetry.

| cm⁻¹ | ε xx | ε yy | ε zz | k/2π along x, y, z's fields (cm⁻¹) |
| --- | --- | --- | --- | --- |
| 40.4 | 38.64 | -346.57 | 0.63 | 251 – 32 |
| 80.4 | 63.92 | -44.93 | 3.36 | 643 – 147 |
| 120.4 | -12.80 | -9.43 | 2.82 | – – 202 |
| 160.4 | 2.67 | 8.36 | 2.93 | 262 464 275 |
| 200.4 | 7.27 | 11.05 | 2.97 | 540 666 346 |
| 240.4 | 9.72 | 16.93 | 3.11 | 749 989 424 |
| 280.4 | 12.15 | 33.41 | 3.18 | 977 1621 500 |
| 320.4 | 16.42 | 86.85 | 3.26 | 1298 2986 579 |
| 360.4 | 34.85 | -8.66 | 3.38 | 2128 – 663 |
| 400.4 | -24.05 | 0.21 | 3.87 | – 184 788 |
| 440.4 | -2.25 | 0.22 | 5.26 | – 208 1010 |
| 480.4 | 1.01 | 3.29 | 5.47 | 483 872 1123 |
| 520.4 | 3.05 | 4.46 | 3.75 | 909 1099 1007 |
| 560.4 | 4.10 | 5.21 | 1.80 | 1135 1279 751 |
| 600.4 | 4.77 | 5.73 | 2.32 | 1311 1437 914 |
| 640.4 | 5.22 | 6.11 | 2.50 | 1464 1584 1013 |
| 680.4 | 5.55 | 6.41 | 2.60 | 1604 1723 1097 |
| 720.4 | 5.81 | 6.65 | 2.66 | 1736 1858 1175 |
| 760.4 | 6.00 | 6.84 | 2.70 | 1863 1989 1250 |
| 800.4 | 6.16 | 7.00 | 2.73 | 1987 2117 1323 |
| 840.4 | 6.29 | 7.13 | 2.76 | 2108 2244 1395 |
| 880.4 | 6.40 | 7.24 | 2.77 | 2227 2369 1466 |
| 920.4 | 6.49 | 7.34 | 2.79 | 2345 2493 1536 |
| 960.4 | 6.57 | 7.42 | 2.80 | 2461 2616 1607 |
| 1000.4 | 6.63 | 7.49 | 2.81 | 2577 2737 1676 |
| 1040.4 | 6.69 | 7.55 | 2.82 | 2691 2859 1746 |
| 1080.4 | 6.74 | 7.60 | 2.82 | 2805 2979 1815 |
| 1120.4 | 6.78 | 7.65 | 2.83 | 2918 3099 1884 |
| 1160.4 | 6.82 | 7.70 | 2.83 | 3031 3219 1953 |
| 1200.4 | 6.86 | 7.73 | 2.84 | 3144 3338 2022 |
| 1240.4 | 6.89 | 7.77 | 2.84 | 3256 3457 2091 |
| 1280.4 | 6.92 | 7.80 | 2.84 | 3367 3576 2160 |
| 1320.4 | 6.94 | 7.83 | 2.85 | 3479 3694 2228 |
| 1360.4 | 6.96 | 7.85 | 2.85 | 3590 3812 2297 |
| 1400.4 | 6.98 | 7.88 | 2.85 | 3701 3930 2365 |
| 1440.4 | 7.00 | 7.90 | 2.86 | 3812 4048 2434 |
| 1480.4 | 7.02 | 7.92 | 2.86 | 3923 4165 2502 |
| 1520.4 | 7.04 | 7.93 | 2.86 | 4033 4283 2571 |
| 1560.4 | 7.05 | 7.95 | 2.86 | 4143 4400 2639 |
| 1600.4 | 7.06 | 7.97 | 2.86 | 4254 4517 2708 |
| 1640.4 | 7.08 | 7.98 | 2.86 | 4364 4634 2776 |
| 1680.4 | 7.09 | 7.99 | 2.87 | 4474 4751 2844 |
| 1720.4 | 7.10 | 8.01 | 2.87 | 4584 4868 2913 |
| 1760.4 | 7.11 | 8.02 | 2.87 | 4693 4984 2981 |
| 1800.4 | 7.12 | 8.03 | 2.87 | 4803 5101 3049 |
| 1840.4 | 7.13 | 8.04 | 2.87 | 4913 5217 3118 |
| 1880.4 | 7.13 | 8.05 | 2.87 | 5022 5334 3186 |
| 1920.4 | 7.14 | 8.05 | 2.87 | 5132 5450 3254 |
| 1960.4 | 7.15 | 8.06 | 2.87 | 5241 5567 3322 |
| 2000.4 | 7.15 | 8.07 | 2.87 | 5351 5683 3391 |
| 2040.4 | 7.16 | 8.08 | 2.87 | 5460 5799 3459 |
| 2080.4 | 7.17 | 8.08 | 2.87 | 5569 5915 3527 |
| 2120.4 | 7.17 | 8.09 | 2.87 | 5678 6031 3595 |
| 2160.4 | 7.18 | 8.10 | 2.88 | 5788 6147 3663 |
| 2200.4 | 7.18 | 8.10 | 2.88 | 5897 6263 3732 |
| 2240.4 | 7.19 | 8.11 | 2.88 | 6006 6379 3800 |
| 2280.4 | 7.19 | 8.11 | 2.88 | 6115 6495 3868 |
| 2320.4 | 7.19 | 8.12 | 2.88 | 6224 6611 3937 |
| 2360.4 | 7.20 | 8.12 | 2.88 | 6333 6727 4006 |
| 2400.4 | 7.20 | 8.13 | 2.84 | 6442 6843 4045 |
| 2440.4 | 7.21 | 8.13 | 2.88 | 6551 6958 4138 |
| 2480.4 | 7.21 | 8.13 | 2.88 | 6660 7074 4207 |
| 2520.4 | 7.21 | 8.14 | 2.88 | 6769 7190 4276 |
| 2560.4 | 7.22 | 8.14 | 2.88 | 6877 7305 4344 |
| 2600.4 | 7.22 | 8.14 | 2.88 | 6986 7421 4412 |
| 2640.4 | 7.22 | 8.15 | 2.88 | 7095 7537 4480 |
| 2680.4 | 7.22 | 8.15 | 2.88 | 7204 7652 4548 |
| 2720.4 | 7.23 | 8.15 | 2.88 | 7313 7768 4617 |
| 2760.4 | 7.23 | 8.16 | 2.88 | 7421 7884 4685 |
| 2800.4 | 7.23 | 8.16 | 2.88 | 7530 7999 4753 |
| 2840.4 | 7.23 | 8.16 | 2.88 | 7639 8115 4821 |
| 2880.4 | 7.23 | 8.16 | 2.88 | 7748 8230 4889 |
| 2920.4 | 7.24 | 8.17 | 2.88 | 7856 8346 4957 |
| 2960.4 | 7.24 | 8.17 | 2.88 | 7965 8461 5025 |
| 3000.4 | 7.24 | 8.17 | 2.88 | 8074 8577 5093 |

Where some of the whole tensor's principal values are negative and others positive the crystal is hyperbolic, and guides light on cones. These are the ranges over which the number of negative values stays the same, leaving out those narrower than 3 cm⁻¹:

| From (cm⁻¹) | To (cm⁻¹) | Signs |
| --- | --- | --- |
| 45 | 48 | one principal value negative |
| 63 | 73 | one principal value negative |
| 78 | 90 | one principal value negative |
| 102 | 108 | two negative |
| 109 | 124 | two negative |
| 125 | 137 | two negative |
| 137 | 141 | one principal value negative |
| 148 | 152 | one principal value negative |
| 304 | 314 | one principal value negative |
| 324 | 381 | one principal value negative |
| 382 | 399 | two negative |
| 399 | 407 | one principal value negative |
| 408 | 416 | one principal value negative |
| 416 | 419 | two negative |
| 423 | 430 | one principal value negative |
| 431 | 439 | two negative |
| 443 | 450 | one principal value negative |
| 457 | 470 | one principal value negative |
| 497 | 506 | one principal value negative |
| 528 | 536 | one principal value negative |

A flat face binds a surface polariton near where ε rises through −1, and a small sphere resonates where it rises through −2. Taking each axis as if it were isotropic, and leaving out crossings that lie within 1 cm⁻¹ of a mode with strength along that axis:

| Axis | ε = −1 (cm⁻¹) | ε = −2 (cm⁻¹) |
| --- | --- | --- |
| x | 139, 151, 446, 464 | 137, 150, 442, 462 |
| y | 42, 53, 74, 134, 164, 314, 393, 419, 437 | 42, 53, 74, 132, 314, 387, 418, 435 |
| z | 504, 534 | 503, 532 |

With a break of under 0.5 cm⁻¹ taken as none, the widest band in which ε is under −1 is 381.7–446.3 cm⁻¹ along x, 323.6–392.6 cm⁻¹ along y and 496.5–504.3 cm⁻¹ along z. Such a band can end within 1 cm⁻¹ of a mode, and so at a crossing that the table leaves out.

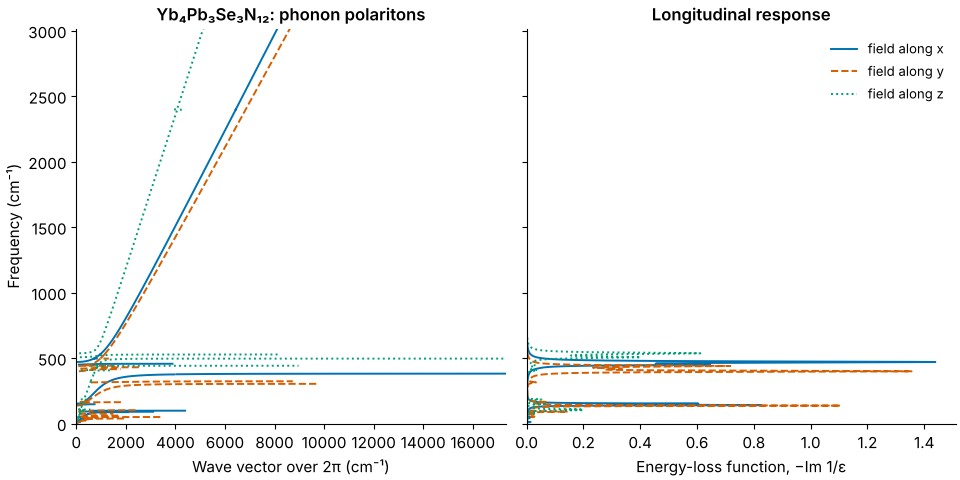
Left: the dispersion of light in polymorph S40 of Yb4Pb3Se3N12, without damping, for a field along each Cartesian axis. No wave travels where a curve is missing. Right: the energy-loss function with the assumed widths, which peaks at the longitudinal frequencies.

The widest ranges over which it is hyperbolic without a break, on a grid with steps of 0.50 cm⁻¹, are 324–422, 423–450 and 125–141 cm⁻¹.

## Powder patterns and thermal motion of polymorph S40

DFT here is VASP in r²SCAN+rVV10.

The phonons here are calculated in the learned interatomic potential that was used for the structure search.

A powder pattern is how a laboratory would recognise the phase. The lines' places follow from the cell by Bragg's law, λ = 2d sin θ, and their strengths from the structure factor F = Σ f·exp(−2π² g·U·g)·exp(2πi g·r), summed over the atoms. Here g is the reciprocal vector of length 1/d, r an atom's place, U its tensor of mean square displacements, and f its scattering strength. For X-rays f starts at the atomic number and falls with sin θ/λ, and for neutrons it's a fixed length, which doesn't grow with the atomic number. Both come from standard tables for neutral, natural atoms. The wavelength is set to λ = 1.5406 Å (copper Kα₁) throughout.

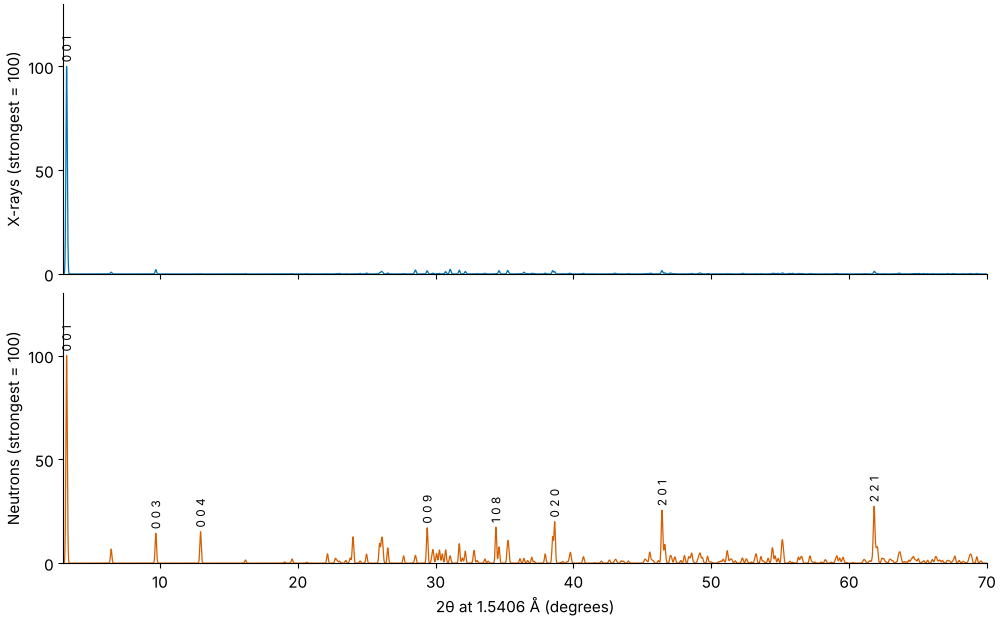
The calculated powder pattern of S40, for X-rays (top) and neutrons (bottom). Lines are given a full width of 0.12°, and some strong peaks are labelled, in the conventional cell of S40, by the reflection that adds the most at their top.

### Polymorph S40

DFT's static cell, in P1, has a = 3.912, b = 4.673 and c = 27.431 Å, with α = 85.2°, β = 88.5° and γ = 90.0°. No thermal expansion could be calculated for it, so that cell is used, and a warm sample's lines would shift.

Its harmonic phonons in the learned potential aren't all real as interpolated, so no thermal factors are applied, and the lines at high angles are too strong.

#### The strongest X-ray line, worked through

For 0 0 1, d = 27.3264 Å, so 2θ = 3.23° and sin θ/λ = 0.0183 per Å. Each element's sum is over its atoms in the calculated cell of 22, and holds their phases.

| Element | f (electrons) | Sum, real part | Imaginary part |
| --- | --- | --- | --- |
| N | 6.96 | −3.248 | −0.517 |
| Se | 33.89 | 1.349 | 0.014 |
| Yb | 69.79 | 2.937 | −0.111 |
| Pb | 81.78 | 1.298 | −0.024 |

Adding f times each sum gives |F| = 334.5 electrons. The line's strength is |F|² times the number of equivalent reflections, 2, times the Lorentz and polarisation factor (1 + cos²2θ)/(sin²θ·cos θ) = 2513.9. Neutrons have the same form without the factor 1 + cos²2θ.

#### Lines

From 2θ = 3.1° to 70°, 162 distinct reflections reach 1% of the strongest for X-rays or for neutrons. These are the 150 strongest. Reflections that overlap are listed apart.

| h k l | d (Å) | 2θ (°) | Equivalents | X-ray F (electrons) | X-ray strength (strongest = 100) | Neutron F (fm) | Neutron strength (strongest = 100) |
| --- | --- | --- | --- | --- | --- | --- | --- |
| 0 0 1 | 27.3264 | 3.23 | 2 | 334.5 | 100.0 | 29.8 | 100.0 |
| 0 0 2 | 13.6632 | 6.46 | 2 | 62.5 | 0.9 | 15.4 | 6.7 |
| 0 0 3 | 9.1088 | 9.70 | 2 | 144.8 | 2.1 | 33.8 | 14.4 |
| 0 0 4 | 6.8316 | 12.95 | 2 | 37.5 | 0.1 | 46.2 | 15.2 |
| 0 0 5 | 5.4653 | 16.21 | 2 | 70.9 | 0.2 | 18.2 | 1.5 |
| 0 1 −3 | 4.0129 | 22.13 | 2 | 49.1 | 0.0 | 23.9 | 1.4 |
| 0 1 4 | 4.0067 | 22.17 | 2 | 54.5 | 0.1 | 36.6 | 3.3 |
| 1 0 0 | 3.9104 | 22.72 | 2 | 51.2 | 0.0 | 24.0 | 1.4 |
| 0 0 7 | 3.9038 | 22.76 | 2 | 46.2 | 0.0 | 21.9 | 1.1 |
| 1 0 1 | 3.8851 | 22.87 | 2 | 99.2 | 0.2 | 23.3 | 1.3 |
| 1 0 2 | 3.7855 | 23.48 | 2 | 75.3 | 0.1 | 24.6 | 1.3 |
| 1 0 −2 | 3.7340 | 23.81 | 2 | 61.9 | 0.1 | 33.9 | 2.5 |
| 0 1 −4 | 3.7066 | 23.99 | 2 | 46.7 | 0.0 | 56.2 | 6.7 |
| 0 1 5 | 3.7003 | 24.03 | 2 | 30.6 | 0.0 | 57.9 | 7.1 |
| 1 0 −3 | 3.5600 | 24.99 | 2 | 173.6 | 0.4 | 47.1 | 4.4 |
| 1 0 4 | 3.4324 | 25.94 | 2 | 212.2 | 0.6 | 71.0 | 9.2 |
| 0 0 8 | 3.4158 | 26.07 | 2 | 273.9 | 1.0 | 65.1 | 7.7 |
| 0 1 −5 | 3.4070 | 26.13 | 2 | 191.8 | 0.5 | 60.1 | 6.5 |
| 0 1 6 | 3.4010 | 26.18 | 2 | 148.8 | 0.3 | 46.1 | 3.8 |
| 1 0 −4 | 3.3565 | 26.54 | 2 | 189.7 | 0.4 | 64.7 | 7.3 |
| 1 0 5 | 3.2200 | 27.68 | 2 | 112.6 | 0.1 | 46.7 | 3.5 |
| 0 1 −6 | 3.1282 | 28.51 | 2 | 305.5 | 1.0 | 33.6 | 1.7 |
| 0 1 7 | 3.1227 | 28.56 | 2 | 326.2 | 1.1 | 40.6 | 2.5 |
| 0 0 9 | 3.0363 | 29.39 | 2 | 388.2 | 1.5 | 108.7 | 17.0 |
| 1 1 1 | 2.9983 | 29.77 | 2 | 108.8 | 0.1 | 31.2 | 1.4 |
| 1 −1 0 | 2.9971 | 29.79 | 2 | 118.5 | 0.1 | 45.7 | 2.9 |
| 1 1 0 | 2.9922 | 29.84 | 2 | 110.8 | 0.1 | 35.9 | 1.8 |
| −1 1 1 | 2.9903 | 29.86 | 2 | 103.6 | 0.1 | 35.3 | 1.7 |
| 1 1 2 | 2.9688 | 30.08 | 2 | 97.5 | 0.1 | 53.3 | 3.9 |
| 1 1 −1 | 2.9510 | 30.26 | 2 | 98.6 | 0.1 | 34.1 | 1.6 |
| −1 1 2 | 2.9485 | 30.29 | 2 | 140.2 | 0.2 | 60.2 | 4.9 |
| 1 0 −6 | 2.9296 | 30.49 | 2 | 58.1 | 0.0 | 57.6 | 4.5 |
| 1 1 3 | 2.9068 | 30.73 | 2 | 265.4 | 0.6 | 65.1 | 5.6 |
| 1 1 −2 | 2.8791 | 31.04 | 2 | 325.3 | 0.9 | 39.3 | 2.0 |
| 0 1 −7 | 2.8758 | 31.07 | 2 | 204.8 | 0.4 | 29.3 | 1.1 |
| 1 −1 3 | 2.8188 | 31.72 | 2 | 344.1 | 1.0 | 81.7 | 8.3 |
| 1 0 7 | 2.7993 | 31.95 | 2 | 60.5 | 0.0 | 45.0 | 2.5 |
| 1 1 −3 | 2.7828 | 32.14 | 2 | 276.3 | 0.6 | 55.5 | 3.8 |
| −1 1 4 | 2.7794 | 32.18 | 2 | 272.2 | 0.6 | 44.4 | 2.4 |
| 0 0 10 | 2.7326 | 32.75 | 2 | 96.7 | 0.1 | 39.5 | 1.8 |
| 1 0 −7 | 2.7276 | 32.81 | 2 | 75.9 | 0.0 | 66.3 | 5.1 |
| −1 1 5 | 2.6662 | 33.59 | 2 | 164.9 | 0.2 | 39.3 | 1.7 |
| 1 0 8 | 2.6062 | 34.38 | 2 | 147.4 | 0.2 | 127.1 | 17.4 |
| 1 −1 5 | 2.5912 | 34.59 | 2 | 331.1 | 0.8 | 40.8 | 1.8 |
| 1 1 6 | 2.5896 | 34.61 | 2 | 351.3 | 0.9 | 76.3 | 6.2 |
| 1 1 −5 | 2.5469 | 35.21 | 2 | 361.1 | 0.9 | 71.8 | 5.3 |
| −1 1 6 | 2.5435 | 35.26 | 2 | 362.3 | 0.9 | 65.6 | 4.4 |
| 1 0 −8 | 2.5401 | 35.31 | 2 | 161.2 | 0.2 | 70.4 | 5.1 |
| 0 0 11 | 2.4842 | 36.13 | 2 | 120.5 | 0.1 | 47.0 | 2.2 |
| 1 −1 6 | 2.4656 | 36.41 | 2 | 267.4 | 0.5 | 45.2 | 2.0 |
| 0 1 10 | 2.4477 | 36.69 | 2 | 141.3 | 0.1 | 35.6 | 1.2 |
| 1 0 9 | 2.4289 | 36.98 | 2 | 232.3 | 0.3 | 54.8 | 2.8 |
| 1 0 −9 | 2.3687 | 37.96 | 2 | 265.1 | 0.4 | 70.4 | 4.4 |
| 0 2 1 | 2.3366 | 38.50 | 2 | 521.8 | 1.5 | 116.0 | 11.8 |
| 0 2 0 | 2.3284 | 38.64 | 2 | 316.3 | 0.6 | 111.0 | 10.7 |
| 0 2 2 | 2.3277 | 38.65 | 2 | 317.7 | 0.6 | 103.0 | 9.2 |
| 1 0 10 | 2.2677 | 39.72 | 2 | 226.1 | 0.3 | 49.8 | 2.0 |
| 0 2 −2 | 2.2643 | 39.78 | 2 | 129.3 | 0.1 | 50.6 | 2.1 |
| 0 2 4 | 2.2624 | 39.81 | 2 | 130.5 | 0.1 | 57.3 | 2.7 |
| 1 0 −10 | 2.2131 | 40.74 | 2 | 186.1 | 0.2 | 52.8 | 2.2 |
| 0 1 −11 | 2.1196 | 42.62 | 2 | 76.7 | 0.0 | 40.2 | 1.2 |
| 1 −1 9 | 2.0978 | 43.09 | 2 | 140.1 | 0.1 | 45.5 | 1.5 |
| 1 2 2 | 2.0026 | 45.24 | 2 | 117.9 | 0.1 | 40.9 | 1.1 |
| 1 0 12 | 1.9904 | 45.54 | 2 | 275.3 | 0.3 | 88.3 | 5.1 |
| 2 0 0 | 1.9552 | 46.40 | 2 | 471.9 | 0.8 | 113.2 | 8.1 |
| 2 0 1 | 1.9538 | 46.44 | 2 | 419.8 | 0.6 | 157.8 | 15.6 |
| 0 0 14 | 1.9519 | 46.49 | 2 | 246.7 | 0.2 | 82.2 | 4.2 |
| 1 1 −10 | 1.9478 | 46.59 | 2 | 140.7 | 0.1 | 46.9 | 1.4 |
| 2 0 −1 | 1.9466 | 46.62 | 2 | 165.4 | 0.1 | 53.0 | 1.8 |
| 1 0 −12 | 1.9460 | 46.64 | 2 | 291.3 | 0.3 | 75.6 | 3.6 |
| −1 1 11 | 1.9452 | 46.66 | 2 | 161.0 | 0.1 | 68.0 | 2.9 |
| 1 2 5 | 1.9311 | 47.02 | 2 | 181.9 | 0.1 | 42.4 | 1.1 |
| 0 2 −7 | 1.9301 | 47.04 | 2 | 234.3 | 0.2 | 54.7 | 1.8 |
| 0 2 9 | 1.9270 | 47.12 | 2 | 232.7 | 0.2 | 58.9 | 2.1 |
| 1 2 −3 | 1.9189 | 47.34 | 2 | 147.8 | 0.1 | 54.8 | 1.8 |
| −1 2 5 | 1.9165 | 47.40 | 2 | 168.1 | 0.1 | 53.8 | 1.8 |
| 2 0 −3 | 1.9016 | 47.79 | 2 | 70.1 | 0.0 | 46.5 | 1.3 |
| 2 0 4 | 1.8928 | 48.03 | 2 | 26.0 | 0.0 | 43.6 | 1.1 |
| 1 −2 4 | 1.8917 | 48.06 | 2 | 87.5 | 0.0 | 57.6 | 2.0 |
| 1 1 12 | 1.8799 | 48.38 | 2 | 99.3 | 0.0 | 66.2 | 2.6 |
| 1 2 −4 | 1.8762 | 48.48 | 2 | 64.9 | 0.0 | 50.1 | 1.5 |
| −1 2 6 | 1.8736 | 48.55 | 2 | 76.0 | 0.0 | 49.4 | 1.4 |
| 1 0 13 | 1.8718 | 48.60 | 2 | 268.3 | 0.2 | 79.8 | 3.7 |
| 0 2 −8 | 1.8533 | 49.12 | 2 | 322.0 | 0.3 | 71.2 | 2.9 |
| 0 2 10 | 1.8502 | 49.21 | 2 | 323.7 | 0.3 | 84.2 | 4.0 |
| 1 1 −11 | 1.8459 | 49.33 | 2 | 129.1 | 0.1 | 49.6 | 1.4 |
| 1 0 −13 | 1.8318 | 49.73 | 2 | 218.9 | 0.2 | 77.3 | 3.3 |
| 1 2 8 | 1.7930 | 50.89 | 2 | 62.9 | 0.0 | 50.0 | 1.3 |
| 1 −1 12 | 1.7844 | 51.15 | 2 | 165.1 | 0.1 | 89.8 | 4.3 |
| 1 1 13 | 1.7827 | 51.20 | 2 | 140.3 | 0.1 | 62.9 | 2.1 |
| 0 2 −9 | 1.7774 | 51.36 | 2 | 113.0 | 0.0 | 45.6 | 1.1 |
| 1 −2 7 | 1.7406 | 52.53 | 2 | 108.4 | 0.0 | 52.9 | 1.4 |
| 1 2 −7 | 1.7211 | 53.17 | 2 | 148.0 | 0.1 | 67.4 | 2.3 |
| −1 2 9 | 1.7183 | 53.27 | 2 | 133.8 | 0.0 | 82.6 | 3.4 |
| 0 0 16 | 1.7079 | 53.62 | 2 | 171.2 | 0.1 | 62.6 | 1.9 |
| 1 1 14 | 1.6927 | 54.14 | 2 | 101.3 | 0.0 | 66.7 | 2.2 |
| 1 −2 8 | 1.6848 | 54.41 | 2 | 230.5 | 0.1 | 98.7 | 4.7 |
| 1 2 10 | 1.6830 | 54.48 | 2 | 209.9 | 0.1 | 94.2 | 4.3 |
| 2 0 −8 | 1.6782 | 54.64 | 2 | 294.4 | 0.2 | 85.2 | 3.5 |
| 2 −1 6 | 1.6723 | 54.85 | 2 | 257.0 | 0.2 | 53.5 | 1.4 |
| 1 2 −8 | 1.6648 | 55.12 | 2 | 257.4 | 0.2 | 107.1 | 5.4 |
| 2 0 9 | 1.6636 | 55.17 | 2 | 324.2 | 0.3 | 99.2 | 4.6 |
| −1 2 10 | 1.6620 | 55.22 | 2 | 238.4 | 0.1 | 97.8 | 4.5 |
| 2 1 8 | 1.6319 | 56.33 | 2 | 242.9 | 0.1 | 55.7 | 1.4 |
| 1 −2 9 | 1.6283 | 56.47 | 2 | 206.5 | 0.1 | 59.2 | 1.6 |
| 1 2 11 | 1.6264 | 56.54 | 2 | 211.9 | 0.1 | 61.9 | 1.7 |
| 2 0 −9 | 1.6248 | 56.60 | 2 | 263.8 | 0.2 | 63.1 | 1.8 |
| 1 −1 14 | 1.6109 | 57.13 | 2 | 157.4 | 0.1 | 53.6 | 1.3 |
| 2 0 10 | 1.6100 | 57.17 | 2 | 193.3 | 0.1 | 62.5 | 1.7 |
| 1 1 −14 | 1.5825 | 58.26 | 2 | 135.0 | 0.0 | 54.8 | 1.3 |
| 0 2 −12 | 1.5641 | 59.01 | 2 | 266.2 | 0.2 | 54.8 | 1.3 |
| 0 2 14 | 1.5614 | 59.12 | 2 | 271.0 | 0.2 | 80.0 | 2.7 |
| 2 0 11 | 1.5562 | 59.34 | 2 | 83.1 | 0.0 | 56.8 | 1.4 |
| 1 2 −10 | 1.5519 | 59.52 | 2 | 116.9 | 0.0 | 56.0 | 1.3 |
| 1 0 −16 | 1.5505 | 59.58 | 2 | 66.0 | 0.0 | 66.8 | 1.9 |
| 1 −2 11 | 1.5161 | 61.07 | 2 | 246.2 | 0.1 | 56.2 | 1.3 |
| 1 2 13 | 1.5142 | 61.15 | 2 | 230.8 | 0.1 | 53.2 | 1.1 |
| 2 0 12 | 1.5028 | 61.67 | 2 | 68.5 | 0.0 | 56.9 | 1.3 |
| 1 0 17 | 1.5005 | 61.78 | 2 | 102.9 | 0.0 | 121.2 | 5.8 |
| 2 2 1 | 1.4999 | 61.80 | 2 | 435.3 | 0.4 | 146.9 | 8.6 |
| 0 2 −13 | 1.4993 | 61.83 | 2 | 215.2 | 0.1 | 60.8 | 1.5 |
| 2 2 2 | 1.4992 | 61.84 | 2 | 357.2 | 0.2 | 93.2 | 3.4 |
| −2 2 1 | 1.4991 | 61.84 | 2 | 434.4 | 0.4 | 140.2 | 7.8 |
| 2 −2 0 | 1.4986 | 61.86 | 2 | 355.1 | 0.2 | 98.0 | 3.8 |
| 1 2 −11 | 1.4966 | 61.95 | 2 | 269.1 | 0.1 | 94.4 | 3.5 |
| 2 2 0 | 1.4961 | 61.98 | 2 | 147.2 | 0.0 | 54.8 | 1.2 |
| −2 2 2 | 1.4951 | 62.02 | 2 | 157.4 | 0.0 | 70.5 | 2.0 |
| −1 2 13 | 1.4940 | 62.07 | 2 | 272.6 | 0.1 | 107.4 | 4.5 |
| −2 2 3 | 1.4868 | 62.41 | 2 | 111.6 | 0.0 | 66.8 | 1.7 |
| 2 2 −2 | 1.4755 | 62.94 | 2 | 62.2 | 0.0 | 63.2 | 1.5 |
| 1 0 −17 | 1.4734 | 63.04 | 2 | 103.3 | 0.0 | 60.3 | 1.4 |
| 1 −2 12 | 1.4618 | 63.60 | 2 | 238.3 | 0.1 | 83.9 | 2.7 |
| 1 2 14 | 1.4599 | 63.69 | 2 | 254.0 | 0.1 | 90.5 | 3.1 |
| 2 2 −3 | 1.4593 | 63.72 | 2 | 66.4 | 0.0 | 54.6 | 1.1 |
| −2 2 5 | 1.4579 | 63.79 | 2 | 50.7 | 0.0 | 67.8 | 1.7 |
| 1 2 −12 | 1.4428 | 64.54 | 2 | 186.7 | 0.1 | 68.5 | 1.7 |
| −1 2 14 | 1.4403 | 64.66 | 2 | 207.2 | 0.1 | 75.9 | 2.1 |
| 1 3 −1 | 1.4334 | 65.01 | 2 | 271.1 | 0.1 | 58.4 | 1.3 |
| 2 0 −13 | 1.4135 | 66.05 | 2 | 281.5 | 0.1 | 69.6 | 1.7 |
| 2 0 14 | 1.3996 | 66.78 | 2 | 252.9 | 0.1 | 59.6 | 1.3 |
| −1 3 7 | 1.3850 | 67.58 | 2 | 286.4 | 0.1 | 57.1 | 1.1 |
| 2 −2 7 | 1.3835 | 67.67 | 2 | 135.3 | 0.0 | 61.1 | 1.3 |
| 2 2 9 | 1.3829 | 67.70 | 2 | 138.7 | 0.0 | 77.1 | 2.1 |
| 0 2 17 | 1.3777 | 67.99 | 2 | 156.0 | 0.0 | 61.8 | 1.3 |
| 1 3 −5 | 1.3652 | 68.70 | 2 | 150.4 | 0.0 | 61.9 | 1.3 |
| 2 2 −7 | 1.3639 | 68.77 | 2 | 267.5 | 0.1 | 78.9 | 2.1 |
| −2 2 9 | 1.3622 | 68.87 | 2 | 265.4 | 0.1 | 80.1 | 2.2 |
| 1 0 19 | 1.3613 | 68.92 | 2 | 126.2 | 0.0 | 56.2 | 1.1 |
| 2 −2 8 | 1.3555 | 69.26 | 2 | 289.4 | 0.1 | 77.0 | 2.0 |
| 2 2 10 | 1.3549 | 69.30 | 2 | 284.0 | 0.1 | 60.8 | 1.2 |

### Limits

Texture, absorption, anomalous scattering and diffuse scattering are left out. The peaks' angles have no error bar, since the learned potential's relaxed structure is too far from DFT's for their lines to be compared. No thermal factors or expansion could be calculated for S40, since too many of its interpolated phonons in the learned potential are imaginary. The neutron pattern is the nuclei's alone, with no magnetic lines.

Relaxed in the learned potential, S40 has the same structure as S34, with no atom over 0.01 Å from its counterpart. So the thermal motion and expansion here are that one structure's, and can't tell those polymorphs apart.

Further known sources of error: an incomplete relaxation.

